# Simulated properties of Mg5Zn4O2F14, polymorph S87

The nominal charges in Mg5Zn4O2F14 are Mg +2, Zn +2, O -2 and F -1. A structure search gave the polymorphs and their orderings their names. “The learned potential” is the interatomic potential of that search. Our DFT code, like VASP, is a plane-wave DFT code. These logs supplement a report on the compound, whose other calculations supply the inputs that aren't derived here.

S87, an ordered state, as relaxed in r²SCAN+rVV10 with no U, in fractional coordinates:
P1; a 3.083, b 9.397, c 19.321, α 90.0, β 94.6, γ 90.0
Mg 0.467 0.880 0.906
Mg 0.584 0.878 0.139
Mg 0.908 0.627 0.789
Mg 0.025 0.630 0.022
Mg 0.142 0.631 0.256
Mg 0.467 0.381 0.906
Mg 0.584 0.381 0.139
Mg 0.909 0.130 0.790
Mg 0.025 0.129 0.023
Mg 0.141 0.132 0.253
Zn 0.349 0.887 0.671
Zn 0.263 0.905 0.503
Zn 0.712 0.636 0.396
Zn 0.797 0.663 0.568
Zn 0.348 0.378 0.667
Zn 0.259 0.415 0.492
Zn 0.711 0.107 0.393
Zn 0.792 0.168 0.559
O 0.757 0.545 0.487
O 0.304 0.781 0.582
O 0.754 0.022 0.485
O 0.299 0.285 0.573
F 0.226 0.772 0.424
F 0.832 0.507 0.636
F 0.388 0.524 0.747
F 0.503 0.532 0.978
F 0.548 0.728 0.069
F 0.621 0.527 0.213
F 0.871 0.775 0.715
F 0.945 0.980 0.862
F 0.061 0.978 0.094
F 0.188 0.527 0.348
F 0.665 0.730 0.301
F 0.431 0.729 0.834
F 0.990 0.782 0.952
F 0.106 0.779 0.184
F 0.735 0.291 0.441
F 0.830 0.014 0.632
F 0.388 0.029 0.748
F 0.503 0.031 0.977
F 0.549 0.228 0.069
F 0.620 0.027 0.212
F 0.871 0.271 0.714
F 0.945 0.479 0.862
F 0.061 0.480 0.094
F 0.186 0.021 0.344
F 0.665 0.222 0.302
F 0.431 0.231 0.835
F 0.990 0.282 0.953
F 0.106 0.282 0.184
Mg has 6 F at 1.94–2.03 Å; Zn has 4 to 6 O/F at 1.92–2.17 Å.
By those neighbours, the Mg polyhedra share corners and edges with one another and form sheets; the Zn polyhedra share corners and edges with one another and form sheets. All the bonds between cations and anions together form a three-dimensional network.

A calculation below may use another cell or other axes, or relax the structure again.

## Charges and bonding of Mg5Zn4O2F14 in polymorph S87

It is one ordered structure, in space group Cm.

Bader's analysis divides space at the surfaces across which the electron density has no gradient, so that each nucleus has a basin. The basins were found in the density of all electrons, rebuilt from the projector-augmented waves, with the weights of Yu and Trinkle in critic2. The smooth valence density was then added up in them, since a grid can't resolve the cusps at the nuclei.

The cell has 50 atoms, and these vectors in Å, which fix the axes x, y and z and all fractional coordinates: a₁ = (3.0826, -0.0003, 0.0005); a₂ = (-0.0005, 9.3968, -0.0013); a₃ = (1.5378, 0.0187, 19.2593). The density is that of r²SCAN+rVV10 in VASP at 600 eV, on a 6×2×1 mesh of k-points, and is tabulated on a grid of 54×160×324 points.

```
       N       E                     dE             d eps       ncg     rms          rms(c)
DAV:   1    -0.369805327876E+03   -0.36981E+03   -0.97022E+00  5872   0.348E+01    0.337E+00
DAV:   2    -0.369486533105E+03    0.31879E+00   -0.15240E+00  4904   0.335E+01    0.985E-01
DAV:   3    -0.369492599198E+03   -0.60661E-02   -0.21629E-01  6168   0.712E+00    0.621E-01
DAV:   4    -0.369491737256E+03    0.86194E-03   -0.23569E-02  5632   0.292E+00    0.362E-01
DAV:   5    -0.369490324717E+03    0.14125E-02   -0.82592E-03  5264   0.158E+00    0.946E-02
DAV:   6    -0.369490205058E+03    0.11966E-03   -0.25641E-03  4816   0.102E+00    0.210E-02
DAV:   7    -0.369490248152E+03   -0.43094E-04   -0.71966E-04  4304   0.337E-01    0.207E-02
DAV:   8    -0.369490227120E+03    0.21032E-04   -0.15614E-04  4136   0.326E-01    0.707E-03
DAV:   9    -0.369490201465E+03    0.25655E-04   -0.23772E-05  2688   0.713E-02    0.331E-03
DAV:  10    -0.369490179938E+03    0.21527E-04   -0.15820E-05  2408   0.760E-02    0.328E-03
DAV:  11    -0.369490173657E+03    0.62812E-05   -0.63045E-06  2304   0.535E-02
   1 F= -.36949017E+03 E0= -.36949017E+03  d E =-.111262E-23
```

This is critic2's table, with the atoms in order of atomic number. Volumes are in bohr³, each of 0.14818 Å³. The last column has the valence electrons in each basin, and the columns cp, ncp and mult, which label the sites, aren't used. Nor are Pop and Lap, the sums of the whole density and its Laplacian, which the cusps spoil.

```
* Integrated atomic properties
# Integrable properties 1 to 4
# Id   cp   ncp   Name  Z   mult     Volume            Pop             Lap          electrons
  1    1    1      O    8   --   8.05305151E+01  9.28136088E+00 -1.84646282E-02  7.23695785E+00
  2    2    2      O    8   --   8.18027885E+01  9.23443231E+00 -3.09872106E-01  7.23804708E+00
  3    3    3      O    8   --   8.35174499E+01  9.23448434E+00  1.52035307E-02  7.24361424E+00
  4    4    4      O    8   --   8.47357665E+01  9.25407351E+00  1.14761944E-01  7.24671099E+00
  5    5    5      F    9   --   8.60096910E+01  9.74308113E+00 -9.54387664E-02  7.77220205E+00
  6    6    6      F    9   --   8.14162732E+01  9.93128104E+00  1.46097985E-01  7.77394484E+00
  7    7    7      F    9   --   8.96512849E+01  9.99289114E+00  5.25075873E-02  7.82831740E+00
  8    8    8      F    9   --   9.36709179E+01  9.92572597E+00 -9.64449592E-03  7.86051885E+00
  9    9    9      F    9   --   9.36912532E+01  9.85883928E+00 -3.41327603E-02  7.86070085E+00
  10   10   10     F    9   --   1.00822779E+02  9.88135268E+00 -1.33220486E-02  7.86151799E+00
  11   11   11     F    9   --   8.91904605E+01  9.86228622E+00 -3.08843460E-01  7.80072330E+00
  12   12   12     F    9   --   9.35626370E+01  9.94583906E+00 -5.47463306E-03  7.86018794E+00
  13   13   13     F    9   --   9.44863277E+01  9.84467883E+00  2.50795407E-02  7.86204403E+00
  14   14   14     F    9   --   1.00389313E+02  9.78373745E+00  4.24458046E-02  7.79864600E+00
  15   15   15     F    9   --   9.59628206E+01  9.82690213E+00  7.72951578E-02  7.82172605E+00
  16   16   16     F    9   --   9.54091406E+01  9.86265436E+00  2.47303963E-01  7.86169176E+00
  17   17   17     F    9   --   9.43797817E+01  9.86230298E+00 -2.14893030E-01  7.86127343E+00
  18   18   18     F    9   --   9.54374275E+01  9.86009761E+00 -5.58096800E-02  7.85992076E+00
  19   19   19     F    9   --   8.92182686E+01  9.75898982E+00  2.89304627E-03  7.77792564E+00
  20   20   20     F    9   --   8.32924835E+01  9.78730876E+00  2.61438231E-01  7.78185379E+00
  21   21   21     F    9   --   8.82312813E+01  9.81774966E+00  1.78689929E-01  7.82140397E+00
  22   22   22     F    9   --   9.40838974E+01  9.91388836E+00 -3.56845548E-02  7.86124094E+00
  23   23   23     F    9   --   9.42417410E+01  9.84183108E+00  6.55297727E-03  7.86173346E+00
  24   24   24     F    9   --   9.92153579E+01  9.84757339E+00 -8.19548359E-03  7.86031441E+00
  25   25   25     F    9   --   8.88888627E+01  9.81959151E+00 -4.34182783E-02  7.79702107E+00
  26   26   26     F    9   --   9.33487241E+01  9.89507591E+00  8.26835510E-03  7.86029421E+00
  27   27   27     F    9   --   9.43888328E+01  9.86079740E+00  3.18042555E-02  7.86096339E+00
  28   28   28     F    9   --   9.35886673E+01  9.77038477E+00  1.06571060E-01  7.77499474E+00
  29   29   29     F    9   --   1.00755442E+02  9.85000785E+00 -6.29246573E-02  7.82054114E+00
  30   30   30     F    9   --   9.49799370E+01  9.87296387E+00  2.02614667E-02  7.85987300E+00
  31   31   31     F    9   --   9.45457003E+01  9.86717806E+00  1.84054834E-02  7.86192073E+00
  32   32   32     F    9   --   9.59598465E+01  9.89601431E+00 -1.05860938E-02  7.85913501E+00
  33   33   33     Mg   12  --   3.12529534E+01  1.01344144E+01 -4.83679765E-03  2.77295229E-01
  34   34   34     Mg   12  --   3.11515953E+01  1.01024581E+01  1.35357102E-02  2.78179498E-01
  35   35   35     Mg   12  --   3.13536410E+01  1.01447087E+01 -8.39775201E-02  2.76796721E-01
  36   36   36     Mg   12  --   3.11166610E+01  1.01877171E+01  7.07999894E-02  2.78308765E-01
  37   37   37     Mg   12  --   3.14636819E+01  1.03414202E+01 -3.55459330E-02  2.79662093E-01
  38   38   38     Mg   12  --   3.11314448E+01  1.02158822E+01 -2.71655755E-02  2.78241966E-01
  39   39   39     Mg   12  --   3.11754782E+01  1.02374175E+01  2.18903708E-02  2.77887304E-01
  40   40   40     Mg   12  --   3.11538740E+01  1.06112649E+01 -1.61708369E-01  2.78025550E-01
  41   41   41     Mg   12  --   3.12464679E+01  1.00947194E+01  3.08410974E-02  2.77452224E-01
  42   42   42     Mg   12  --   3.13401685E+01  1.02219712E+01  1.07725983E-02  2.80805315E-01
  43   43   43     Zn   30  --   5.80899139E+01  2.85470340E+01 -9.25691660E-03  1.05254212E+01
  44   44   44     Zn   30  --   6.81365778E+01  3.03582900E+01  2.44664198E-02  1.07002941E+01
  45   45   45     Zn   30  --   5.85204595E+01  2.73300326E+01 -9.62388730E-02  1.05484244E+01
  46   46   46     Zn   30  --   6.85650065E+01  3.90560353E+01  6.30799750E-03  1.06964621E+01
  47   47   47     Zn   30  --   5.89662186E+01  2.75384084E+01  1.35290252E-02  1.05247950E+01
  48   48   48     Zn   30  --   6.66137133E+01  2.78856468E+01  1.76545235E-02  1.06483866E+01
  49   49   49     Zn   30  --   6.69730137E+01  2.75377236E+01  4.39179892E-02  1.05785509E+01
  50   50   50     Zn   30  --   6.70953231E+01  2.94519214E+01  3.61386215E-02  1.06870464E+01
------------------------------------------------------------------------------------------------
  Sum                            3.76475186E+03  6.52982441E+02  4.89806112E-12  3.35999996E+02
```

critic2 took 10.9 s, reading the grids included, with 16 threads (Intel(R) Xeon(R) Processor).

The basins hold 336.000 of the cell's 336 valence electrons, and fill 557.88 of its 557.88 Å³. An atom's charge is the valence count that the calculation gives it, less the electrons N in its basin. Its radius is that of a sphere of the basin's volume.

| Site | Atoms | Fractional position | Valence | N | Charge (e) | Volume (Å³) | Radius (Å) |
| --- | --- | --- | --- | --- | --- | --- | --- |
| Mg1 | 1 | 0.533 0.120 0.906 | 2 | 0.277 | +1.723 | 4.63 | 1.03 |
| Mg2 | 1 | 0.416 0.122 0.139 | 2 | 0.278 | +1.722 | 4.62 | 1.03 |
| Mg3 | 1 | 0.092 0.373 0.789 | 2 | 0.277 | +1.723 | 4.65 | 1.04 |
| Mg4 | 1 | 0.975 0.370 0.022 | 2 | 0.278 | +1.722 | 4.61 | 1.03 |
| Mg5 | 1 | 0.858 0.369 0.256 | 2 | 0.280 | +1.720 | 4.66 | 1.04 |
| Mg6 | 1 | 0.533 0.619 0.906 | 2 | 0.278 | +1.722 | 4.61 | 1.03 |
| Mg7 | 1 | 0.416 0.619 0.139 | 2 | 0.278 | +1.722 | 4.62 | 1.03 |
| Mg8 | 1 | 0.091 0.870 0.790 | 2 | 0.278 | +1.722 | 4.62 | 1.03 |
| Mg9 | 1 | 0.975 0.871 0.023 | 2 | 0.278 | +1.722 | 4.63 | 1.03 |
| Mg10 | 1 | 0.859 0.868 0.253 | 2 | 0.281 | +1.719 | 4.64 | 1.03 |
| Zn1 | 1 | 0.651 0.113 0.671 | 12 | 10.525 | +1.475 | 8.61 | 1.27 |
| Zn2 | 1 | 0.737 0.095 0.503 | 12 | 10.700 | +1.300 | 10.10 | 1.34 |
| Zn3 | 1 | 0.288 0.364 0.396 | 12 | 10.548 | +1.452 | 8.67 | 1.27 |
| Zn4 | 1 | 0.203 0.337 0.568 | 12 | 10.697 | +1.303 | 10.16 | 1.34 |
| Zn5 | 1 | 0.652 0.622 0.667 | 12 | 10.525 | +1.475 | 8.74 | 1.28 |
| Zn6 | 1 | 0.741 0.585 0.492 | 12 | 10.648 | +1.352 | 9.87 | 1.33 |
| Zn7 | 1 | 0.289 0.893 0.393 | 12 | 10.579 | +1.421 | 9.92 | 1.33 |
| Zn8 | 1 | 0.208 0.832 0.559 | 12 | 10.687 | +1.313 | 9.94 | 1.33 |
| O1 | 1 | 0.243 0.455 0.487 | 6 | 7.237 | -1.237 | 11.93 | 1.42 |
| O2 | 1 | 0.696 0.219 0.582 | 6 | 7.238 | -1.238 | 12.12 | 1.43 |
| O3 | 1 | 0.246 0.978 0.485 | 6 | 7.244 | -1.244 | 12.38 | 1.43 |
| O4 | 1 | 0.701 0.715 0.573 | 6 | 7.247 | -1.247 | 12.56 | 1.44 |
| F1 | 1 | 0.774 0.228 0.424 | 7 | 7.772 | -0.772 | 12.75 | 1.45 |
| F2 | 1 | 0.168 0.493 0.636 | 7 | 7.774 | -0.774 | 12.06 | 1.42 |
| F3 | 1 | 0.612 0.476 0.747 | 7 | 7.828 | -0.828 | 13.28 | 1.47 |
| F4 | 1 | 0.497 0.468 0.978 | 7 | 7.861 | -0.861 | 13.88 | 1.49 |
| F5 | 1 | 0.452 0.272 0.069 | 7 | 7.861 | -0.861 | 13.88 | 1.49 |
| F6 | 1 | 0.379 0.473 0.213 | 7 | 7.862 | -0.862 | 14.94 | 1.53 |
| F7 | 1 | 0.129 0.225 0.715 | 7 | 7.801 | -0.801 | 13.22 | 1.47 |
| F8 | 1 | 0.055 0.020 0.862 | 7 | 7.860 | -0.860 | 13.86 | 1.49 |
| F9 | 1 | 0.939 0.022 0.094 | 7 | 7.862 | -0.862 | 14.00 | 1.50 |
| F10 | 1 | 0.812 0.473 0.348 | 7 | 7.799 | -0.799 | 14.88 | 1.53 |
| F11 | 1 | 0.335 0.270 0.301 | 7 | 7.822 | -0.822 | 14.22 | 1.50 |
| F12 | 1 | 0.569 0.271 0.834 | 7 | 7.862 | -0.862 | 14.14 | 1.50 |
| F13 | 1 | 0.010 0.218 0.952 | 7 | 7.861 | -0.861 | 13.99 | 1.49 |
| F14 | 1 | 0.894 0.221 0.184 | 7 | 7.860 | -0.860 | 14.14 | 1.50 |
| F15 | 1 | 0.265 0.709 0.441 | 7 | 7.778 | -0.778 | 13.22 | 1.47 |
| F16 | 1 | 0.170 0.986 0.632 | 7 | 7.782 | -0.782 | 12.34 | 1.43 |
| F17 | 1 | 0.612 0.971 0.748 | 7 | 7.821 | -0.821 | 13.07 | 1.46 |
| F18 | 1 | 0.497 0.969 0.977 | 7 | 7.861 | -0.861 | 13.94 | 1.49 |
| F19 | 1 | 0.451 0.772 0.069 | 7 | 7.862 | -0.862 | 13.97 | 1.49 |
| F20 | 1 | 0.380 0.973 0.212 | 7 | 7.860 | -0.860 | 14.70 | 1.52 |
| F21 | 1 | 0.129 0.729 0.714 | 7 | 7.797 | -0.797 | 13.17 | 1.47 |
| F22 | 1 | 0.055 0.521 0.862 | 7 | 7.860 | -0.860 | 13.83 | 1.49 |
| F23 | 1 | 0.939 0.520 0.094 | 7 | 7.861 | -0.861 | 13.99 | 1.49 |
| F24 | 1 | 0.814 0.979 0.344 | 7 | 7.775 | -0.775 | 13.87 | 1.49 |
| F25 | 1 | 0.335 0.778 0.302 | 7 | 7.821 | -0.821 | 14.93 | 1.53 |
| F26 | 1 | 0.569 0.769 0.835 | 7 | 7.860 | -0.860 | 14.07 | 1.50 |
| F27 | 1 | 0.010 0.718 0.953 | 7 | 7.862 | -0.862 | 14.01 | 1.50 |
| F28 | 1 | 0.894 0.718 0.184 | 7 | 7.859 | -0.859 | 14.22 | 1.50 |

For an error bar the charges were found again in r²SCAN with lighter settings: 500 eV, a 4×2×1 mesh, a grid of 48×144×270 points and no rVV10.

```
* Integrated atomic properties
# Integrable properties 1 to 4
# Id   cp   ncp   Name  Z   mult     Volume            Pop             Lap          electrons
  1    1    1      O    8   --   8.04807522E+01  9.18720568E+00 -1.35309060E-01  7.23821336E+00
  2    2    2      O    8   --   8.17931901E+01  9.20545977E+00 -9.14433223E-02  7.23934266E+00
  3    3    3      O    8   --   8.35521330E+01  9.33458177E+00  1.85835490E-01  7.24574255E+00
  4    4    4      O    8   --   8.46984234E+01  9.26649442E+00  1.09416411E-01  7.24787802E+00
  5    5    5      F    9   --   8.60784201E+01  9.75104705E+00  3.13416173E-02  7.77372856E+00
  6    6    6      F    9   --   8.14328136E+01  9.78199914E+00  5.68770294E-03  7.77541800E+00
  7    7    7      F    9   --   8.95068662E+01  9.78847152E+00  3.67777012E-02  7.82809040E+00
  8    8    8      F    9   --   9.36121865E+01  9.90981356E+00  9.36335465E-02  7.86037594E+00
  9    9    9      F    9   --   9.36375588E+01  9.83023377E+00  6.87016192E-02  7.86055529E+00
  10   10   10     F    9   --   1.00654770E+02  9.86325629E+00  5.62823621E-02  7.86095510E+00
  11   11   11     F    9   --   8.91038437E+01  9.83904386E+00  4.67938583E-02  7.80120259E+00
  12   12   12     F    9   --   9.33976877E+01  9.85465323E+00 -6.92006199E-02  7.85953440E+00
  13   13   13     F    9   --   9.43321706E+01  9.87082172E+00  7.67312078E-02  7.86143564E+00
  14   14   14     F    9   --   1.00388487E+02  1.00212357E+01  2.07993933E-03  7.80029581E+00
  15   15   15     F    9   --   9.58388278E+01  9.95931623E+00  1.06340021E-01  7.82201521E+00
  16   16   16     F    9   --   9.52848417E+01  9.90404533E+00  5.80531374E-02  7.86126029E+00
  17   17   17     F    9   --   9.42450478E+01  9.86126218E+00  7.18584217E-03  7.86080960E+00
  18   18   18     F    9   --   9.52792126E+01  9.92175006E+00  4.98129754E-02  7.85919080E+00
  19   19   19     F    9   --   8.91339532E+01  9.86897730E+00 -2.86931437E-02  7.77839143E+00
  20   20   20     F    9   --   8.31963900E+01  9.77654514E+00 -1.17456117E-01  7.78242283E+00
  21   21   21     F    9   --   8.81049744E+01  9.88201506E+00  3.62145173E-02  7.82113921E+00
  22   22   22     F    9   --   9.40330856E+01  9.89820035E+00  8.12481768E-02  7.86111548E+00
  23   23   23     F    9   --   9.41967502E+01  9.85722597E+00 -4.27717369E-02  7.86160805E+00
  24   24   24     F    9   --   9.90765296E+01  9.94506226E+00  2.51565117E-02  7.85973706E+00
  25   25   25     F    9   --   8.88344421E+01  9.81785494E+00  2.52836779E-03  7.79772140E+00
  26   26   26     F    9   --   9.31929476E+01  9.88291860E+00 -1.31877476E-02  7.85968759E+00
  27   27   27     F    9   --   9.42411593E+01  9.88375083E+00  7.70136680E-02  7.86040170E+00
  28   28   28     F    9   --   9.36782139E+01  9.92060878E+00 -5.86854705E-02  7.77665278E+00
  29   29   29     F    9   --   1.00812978E+02  9.85208088E+00  3.11074382E-01  7.82129566E+00
  30   30   30     F    9   --   9.48596487E+01  9.83477063E+00 -2.34337696E-01  7.85945923E+00
  31   31   31     F    9   --   9.43907789E+01  9.84260666E+00  1.08704548E-01  7.86136619E+00
  32   32   32     F    9   --   9.58308116E+01  9.86714497E+00  5.47669599E-02  7.85847798E+00
  33   33   33     Mg   12  --   3.14842740E+01  9.99003272E+00  1.96744836E-02  2.78276725E-01
  34   34   34     Mg   12  --   3.13807492E+01  1.00668715E+01 -1.36635486E-01  2.79139988E-01
  35   35   35     Mg   12  --   3.15967710E+01  1.02053337E+01 -2.73045074E-02  2.77790808E-01
  36   36   36     Mg   12  --   3.13617134E+01  1.04205888E+01 -1.44345007E-01  2.79318555E-01
  37   37   37     Mg   12  --   3.16171187E+01  1.04210552E+01 -1.46229343E-01  2.80122173E-01
  38   38   38     Mg   12  --   3.13540551E+01  1.01135452E+01  9.77895690E-04  2.79167397E-01
  39   39   39     Mg   12  --   3.14050537E+01  1.01770218E+01 -1.72943707E-01  2.78824446E-01
  40   40   40     Mg   12  --   3.13807383E+01  1.00497569E+01  1.77321286E-01  2.78882746E-01
  41   41   41     Mg   12  --   3.14986181E+01  1.02041856E+01  8.08489382E-03  2.78505755E-01
  42   42   42     Mg   12  --   3.15223117E+01  1.01217157E+01 -1.54461181E-01  2.81362700E-01
  43   43   43     Zn   30  --   5.81842570E+01  2.92891735E+01  3.22101959E-02  1.05232484E+01
  44   44   44     Zn   30  --   6.82012676E+01  2.78789554E+01 -3.74034785E-02  1.06992041E+01
  45   45   45     Zn   30  --   5.84180202E+01  2.79699338E+01  4.39005669E-02  1.05448954E+01
  46   46   46     Zn   30  --   6.86871360E+01  2.72615304E+01 -7.99098300E-03  1.06958183E+01
  47   47   47     Zn   30  --   5.90003778E+01  2.73247267E+01 -1.32881922E-02  1.05220010E+01
  48   48   48     Zn   30  --   6.67317676E+01  2.74812321E+01 -4.14240353E-02  1.06467480E+01
  49   49   49     Zn   30  --   6.67613692E+01  2.79432287E+01 -3.03478303E-01  1.05741799E+01
  50   50   50     Zn   30  --   6.72663675E+01  3.99208070E+01  6.30392527E-02  1.06870026E+01
------------------------------------------------------------------------------------------------
  Sum                            3.76475186E+03  6.50120148E+02 -4.11459755E-12  3.36000010E+02
```

critic2 took 10.1 s, reading the grids included, with 16 threads (Intel(R) Xeon(R) Processor).

Then they were found with those settings in the hybrid HSE06.

```
       N       E                     dE             d eps       ncg     rms          rms(c)
DAV:   1    -0.296707719569E+03   -0.29671E+03   -0.23636E+00  3984   0.676E+01    0.828E-01
DAV:   2    -0.296810415307E+03   -0.10270E+00   -0.98755E-01  3344   0.638E+00    0.839E-01
DAV:   3    -0.296810339510E+03    0.75797E-04   -0.40490E-02  3424   0.380E+00    0.607E-01
DAV:   4    -0.296809019538E+03    0.13200E-02   -0.11579E-02  2640   0.218E+00    0.400E-01
DAV:   5    -0.296808731655E+03    0.28788E-03   -0.19027E-03  1400   0.765E-01    0.287E-01
DAV:   6    -0.296808688898E+03    0.42757E-04   -0.19828E-03  1472   0.304E-01    0.207E-01
DAV:   7    -0.296808626044E+03    0.62854E-04   -0.64160E-04  1200   0.202E-01    0.153E-01
DAV:   8    -0.296808579409E+03    0.46635E-04   -0.32285E-04  1200   0.200E-01    0.116E-01
DAV:   9    -0.296808561796E+03    0.17613E-04   -0.33974E-04  1200   0.154E-01    0.868E-02
DAV:  10    -0.296808547721E+03    0.14075E-04   -0.17588E-04  1200   0.243E-01    0.664E-02
DAV:  11    -0.296808549893E+03   -0.21717E-05   -0.23152E-04  1200   0.114E-01    0.505E-02
DAV:  12    -0.296808552307E+03   -0.24146E-05   -0.14027E-04  1200   0.180E-01    0.387E-02
DAV:  13    -0.296808550788E+03    0.15187E-05   -0.85637E-05  1200   0.126E-01    0.295E-02
DAV:  14    -0.296808552067E+03   -0.12787E-05   -0.89327E-05  1200   0.114E-01
   1 F= -.29680855E+03 E0= -.29680855E+03  d E =-.535666E-18
```

```
* Integrated atomic properties
# Integrable properties 1 to 4
# Id   cp   ncp   Name  Z   mult     Volume            Pop             Lap          electrons
  1    1    1      O    8   --   8.11453772E+01  9.20254137E+00 -1.32950425E-01  7.25340201E+00
  2    2    2      O    8   --   8.24732838E+01  9.21864022E+00 -1.01164726E-01  7.25260685E+00
  3    3    3      O    8   --   8.43286498E+01  9.34885803E+00  2.00835884E-01  7.26023781E+00
  4    4    4      O    8   --   8.54003761E+01  9.28032623E+00  1.16747001E-01  7.26182804E+00
  5    5    5      F    9   --   8.65391003E+01  9.76001961E+00  2.51520233E-02  7.78296376E+00
  6    6    6      F    9   --   8.18677910E+01  9.79041824E+00  8.59294834E-03  7.78409309E+00
  7    7    7      F    9   --   8.95953543E+01  9.79086568E+00  4.19532267E-02  7.83055945E+00
  8    8    8      F    9   --   9.35638948E+01  9.90822494E+00  9.54843317E-02  7.85860843E+00
  9    9    9      F    9   --   9.35900774E+01  9.82867903E+00  6.80560572E-02  7.85883826E+00
  10   10   10     F    9   --   1.00565664E+02  9.86172548E+00  5.19067929E-02  7.85929064E+00
  11   11   11     F    9   --   8.94224455E+01  9.84488610E+00  4.45470503E-02  7.80726598E+00
  12   12   12     F    9   --   9.33442561E+01  9.85313986E+00 -6.88607278E-02  7.85789342E+00
  13   13   13     F    9   --   9.42924363E+01  9.86937269E+00  7.44007040E-02  7.85989799E+00
  14   14   14     F    9   --   1.00831899E+02  1.00279633E+01  2.08870659E-02  7.80718547E+00
  15   15   15     F    9   --   9.59706371E+01  9.96193087E+00  1.09016118E-01  7.82468423E+00
  16   16   16     F    9   --   9.52569044E+01  9.90291479E+00  5.71429104E-02  7.86002676E+00
  17   17   17     F    9   --   9.41992724E+01  9.85975655E+00  7.15478508E-03  7.85910426E+00
  18   18   18     F    9   --   9.51988594E+01  9.92011935E+00  5.15717795E-02  7.85745235E+00
  19   19   19     F    9   --   8.97932447E+01  9.88047881E+00 -3.84558767E-02  7.79026217E+00
  20   20   20     F    9   --   8.37006970E+01  9.78617665E+00 -1.20320251E-01  7.79239169E+00
  21   21   21     F    9   --   8.81995079E+01  9.88422040E+00  3.93979050E-02  7.82352591E+00
  22   22   22     F    9   --   9.39863975E+01  9.89666471E+00  8.37192898E-02  7.85944237E+00
  23   23   23     F    9   --   9.41515572E+01  9.85575864E+00 -3.97478766E-02  7.86004426E+00
  24   24   24     F    9   --   9.89988965E+01  9.94344539E+00  3.56884666E-02  7.85820701E+00
  25   25   25     F    9   --   8.91501668E+01  9.82360810E+00  3.91384022E-03  7.80367467E+00
  26   26   26     F    9   --   9.31388787E+01  9.88137309E+00 -1.32194160E-02  7.85798216E+00
  27   27   27     F    9   --   9.41978067E+01  9.88218315E+00  7.76242256E-02  7.85869628E+00
  28   28   28     F    9   --   9.40961718E+01  9.92604307E+00 -7.04558473E-02  7.78251506E+00
  29   29   29     F    9   --   1.01019279E+02  9.85538315E+00  3.10301395E-01  7.82484761E+00
  30   30   30     F    9   --   9.48282901E+01  9.83349179E+00 -2.33378348E-01  7.85808213E+00
  31   31   31     F    9   --   9.43490563E+01  9.84118466E+00  1.07814444E-01  7.85976067E+00
  32   32   32     F    9   --   9.57400771E+01  9.86538223E+00  5.75970306E-02  7.85667621E+00
  33   33   33     Mg   12  --   3.15634238E+01  9.99323174E+00  1.85853568E-02  2.80926130E-01
  34   34   34     Mg   12  --   3.14587924E+01  1.00700864E+01 -1.39547735E-01  2.81831568E-01
  35   35   35     Mg   12  --   3.16707139E+01  1.02085135E+01 -2.95384377E-02  2.80487460E-01
  36   36   36     Mg   12  --   3.14391115E+01  1.04238094E+01 -1.46616870E-01  2.81988255E-01
  37   37   37     Mg   12  --   3.16828361E+01  1.04242557E+01 -1.53965571E-01  2.82827264E-01
  38   38   38     Mg   12  --   3.14326534E+01  1.01167744E+01  7.96591457E-04  2.81844830E-01
  39   39   39     Mg   12  --   3.14820109E+01  1.01802205E+01 -1.75708029E-01  2.81500339E-01
  40   40   40     Mg   12  --   3.14538918E+01  1.00529913E+01  1.71518620E-01  2.81652971E-01
  41   41   41     Mg   12  --   3.15760118E+01  1.02073566E+01  5.73623561E-03  2.81146924E-01
  42   42   42     Mg   12  --   3.15846333E+01  1.01248961E+01 -1.56566622E-01  2.84133268E-01
  43   43   43     Zn   30  --   5.74708477E+01  2.92724292E+01  3.11918125E-02  1.05068865E+01
  44   44   44     Zn   30  --   6.73672925E+01  2.78633166E+01 -3.42396140E-02  1.06841052E+01
  45   45   45     Zn   30  --   5.76841708E+01  2.79527029E+01  4.03240995E-02  1.05280508E+01
  46   46   46     Zn   30  --   6.78125807E+01  2.72461228E+01 -1.69824374E-03  1.06808814E+01
  47   47   47     Zn   30  --   5.82524934E+01  2.73072532E+01 -1.43767201E-02  1.05049379E+01
  48   48   48     Zn   30  --   6.58211611E+01  2.74631236E+01 -5.28147306E-02  1.06292517E+01
  49   49   49     Zn   30  --   6.56511846E+01  2.79225361E+01 -2.99108486E-01  1.05541000E+01
  50   50   50     Zn   30  --   6.64117459E+01  3.99044592E+01  6.50765640E-02  1.06714104E+01
------------------------------------------------------------------------------------------------
  Sum                            3.76475186E+03  6.50119856E+02 -2.58237876E-12  3.36000010E+02
```

The error bar is the root of the sum of the squares of the two changes in each element's mean. It covers the settings and the choice between these two functionals, and not the choice of how to divide space.

| Element | First run (e) | Lighter settings (e) | HSE06 (e) | ± |
| --- | --- | --- | --- | --- |
| Mg | +1.722 | +1.721 | +1.718 | 0.003 |
| Zn | +1.386 | +1.388 | +1.405 | 0.017 |
| O | -1.241 | -1.243 | -1.257 | 0.014 |
| F | -0.834 | -0.834 | -0.836 | 0.002 |

Hirshfeld's rule divides space otherwise. It shares the density at each point among the atoms in proportion to their free, neutral densities, and usually gives smaller charges. Here it was applied to the smooth valence density of the first run.

```
* Integrated atomic properties
# Integrable properties 1 to 4
# Id   cp   ncp   Name  Z   mult     Volume            Pop             Lap          electrons
  1    1    1      O    8   --   5.10311441E+01  8.39056826E+00 -1.94473335E+00  6.34287237E+00
  2    2    2      O    8   --   5.10094338E+01  8.33088573E+00 -1.91826954E+00  6.33113951E+00
  3    3    3      O    8   --   5.15739339E+01  8.33103594E+00 -1.96449688E+00  6.33680586E+00
  4    4    4      O    8   --   5.22439171E+01  8.35422050E+00 -1.98158499E+00  6.34361073E+00
  5    5    5      F    9   --   5.80467124E+01  9.18948353E+00 -2.14881007E+00  7.21626167E+00
  6    6    6      F    9   --   5.47327910E+01  9.36577298E+00 -2.21432701E+00  7.20590044E+00
  7    7    7      F    9   --   5.72884826E+01  9.37108049E+00 -2.42201482E+00  7.19632292E+00
  8    8    8      F    9   --   5.66690873E+01  9.24346700E+00 -2.64207095E+00  7.16407641E+00
  9    9    9      F    9   --   5.66865398E+01  9.17702807E+00 -2.63521703E+00  7.16473431E+00
  10   10   10     F    9   --   5.92308611E+01  9.20133482E+00 -2.61833841E+00  7.16818118E+00
  11   11   11     F    9   --   5.73485588E+01  9.26335832E+00 -2.33794131E+00  7.19527050E+00
  12   12   12     F    9   --   5.69034873E+01  9.26803350E+00 -2.62438412E+00  7.16824453E+00
  13   13   13     F    9   --   5.69817259E+01  9.16248834E+00 -2.63535196E+00  7.16633333E+00
  14   14   14     F    9   --   6.51640722E+01  9.20416181E+00 -2.21291995E+00  7.21378533E+00
  15   15   15     F    9   --   6.21604271E+01  9.21413491E+00 -2.34005085E+00  7.19929505E+00
  16   16   16     F    9   --   5.77750889E+01  9.18768034E+00 -2.60358637E+00  7.17351137E+00
  17   17   17     F    9   --   5.69511146E+01  9.18023365E+00 -2.63543328E+00  7.16537408E+00
  18   18   18     F    9   --   5.73203238E+01  9.17965939E+00 -2.62651597E+00  7.16519083E+00
  19   19   19     F    9   --   5.91361240E+01  9.20755862E+00 -2.15728230E+00  7.22439066E+00
  20   20   20     F    9   --   5.59932283E+01  9.22953008E+00 -2.19187912E+00  7.22180499E+00
  21   21   21     F    9   --   5.64786530E+01  9.19052295E+00 -2.43207491E+00  7.18365084E+00
  22   22   22     F    9   --   5.69058975E+01  9.23275346E+00 -2.63672713E+00  7.16638477E+00
  23   23   23     F    9   --   5.69596847E+01  9.16114321E+00 -2.62990454E+00  7.16749110E+00
  24   24   24     F    9   --   5.86978796E+01  9.16740635E+00 -2.61635694E+00  7.16640610E+00
  25   25   25     F    9   --   5.73306451E+01  9.22217181E+00 -2.32631923E+00  7.19286511E+00
  26   26   26     F    9   --   5.68079329E+01  9.21670205E+00 -2.62291541E+00  7.16768589E+00
  27   27   27     F    9   --   5.68959258E+01  9.17758447E+00 -2.63959591E+00  7.16382705E+00
  28   28   28     F    9   --   6.15833021E+01  9.18160503E+00 -2.22993619E+00  7.18073771E+00
  29   29   29     F    9   --   6.43535368E+01  9.24189659E+00 -2.32187817E+00  7.20292252E+00
  30   30   30     F    9   --   5.74670940E+01  9.19546584E+00 -2.61359447E+00  7.16840149E+00
  31   31   31     F    9   --   5.70248102E+01  9.18546671E+00 -2.63541232E+00  7.16664810E+00
  32   32   32     F    9   --   5.72804025E+01  9.21311674E+00 -2.63630404E+00  7.16132497E+00
  33   33   33     Mg   12  --   1.06298237E+02  1.15008700E+01  5.29245105E+00  1.67128746E+00
  34   34   34     Mg   12  --   1.07284291E+02  1.14666178E+01  5.27232973E+00  1.67020010E+00
  35   35   35     Mg   12  --   1.08372736E+02  1.15375298E+01  5.45228843E+00  1.69908854E+00
  36   36   36     Mg   12  --   1.05327589E+02  1.15520607E+01  5.27783167E+00  1.67068072E+00
  37   37   37     Mg   12  --   1.15459271E+02  1.17215456E+01  5.35444848E+00  1.69036282E+00
  38   38   38     Mg   12  --   1.05838354E+02  1.15831993E+01  5.29200821E+00  1.67351183E+00
  39   39   39     Mg   12  --   1.07739646E+02  1.15994044E+01  5.26770624E+00  1.66769083E+00
  40   40   40     Mg   12  --   1.07614902E+02  1.20021462E+01  5.44601119E+00  1.69953878E+00
  41   41   41     Mg   12  --   1.05890300E+02  1.14592215E+01  5.27316646E+00  1.66938215E+00
  42   42   42     Mg   12  --   1.16164279E+02  1.15969770E+01  5.33213968E+00  1.68710107E+00
  43   43   43     Zn   30  --   1.03356750E+02  2.95785820E+01  3.61458771E+00  1.15597800E+01
  44   44   44     Zn   30  --   1.04071106E+02  3.12902895E+01  2.40058534E+00  1.16357103E+01
  45   45   45     Zn   30  --   1.04934737E+02  2.83553107E+01  3.50177893E+00  1.15740423E+01
  46   46   46     Zn   30  --   1.05298878E+02  3.99915896E+01  2.34846776E+00  1.16354402E+01
  47   47   47     Zn   30  --   1.04344766E+02  2.85652053E+01  3.63248418E+00  1.15545430E+01
  48   48   48     Zn   30  --   1.05777216E+02  2.88404841E+01  2.72567853E+00  1.16067307E+01
  49   49   49     Zn   30  --   1.14301785E+02  2.85025681E+01  3.19754224E+00  1.15436467E+01
  50   50   50     Zn   30  --   1.04644201E+02  3.04012882E+01  2.51472172E+00  1.16398069E+01
------------------------------------------------------------------------------------------------
  Sum                            3.76475186E+03  6.52982441E+02  2.60413913E-10  3.35999996E+02
```

critic2 took 22.1 s, reading the grids included, with 16 threads (Intel(R) Xeon(R) Processor).

| Element | Valence | Mean N | Hirshfeld charge (e) | Bader charge (e) |
| --- | --- | --- | --- | --- |
| Mg | 2 | 1.680 | +0.320 | +1.722 |
| Zn | 12 | 11.594 | +0.406 | +1.386 |
| O | 6 | 6.339 | -0.339 | -1.241 |
| F | 7 | 7.182 | -0.182 | -0.834 |

The nominal charges are oxidation states that were assumed with the composition, and not calculated, so they need not be this structure's. Against them the mean Bader charges are Mg +1.72 for +2 (86%), Zn +1.39 for +2 (69%), O -1.24 for -2 (62%) and F -0.83 for -1 (83%).

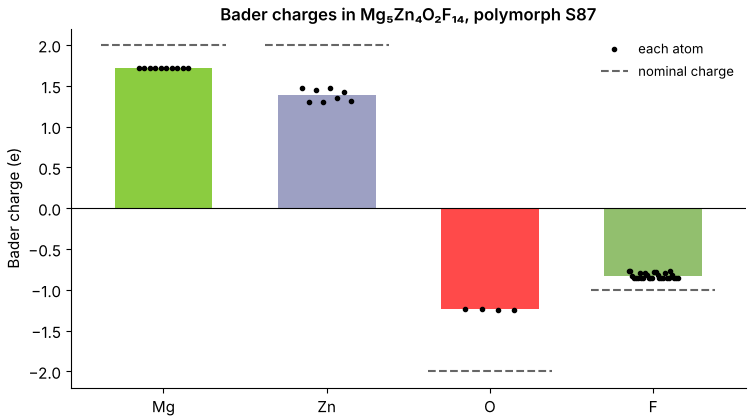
The Bader charge of each atom (dots) and each element's mean (bars), with the assumed nominal charges (dashed).

Neighbours are pairs with no third atom in the sphere that they span, and within 1.2 times either atom's nearest distance, with each distance scaled by the two covalent radii. A contact with under a fifth of the density of the densest one between the same elements is left out, as is one whose line dips twice. Along each pair's straight line the density of all electrons was interpolated, and its least value found. That lies close to the bond critical point of an unbent bond. It is low where closed shells touch, and higher where electrons are shared. Its place divides the distance into two radii.

| Pair | Distance (Å) | In the cell | Least density (e/Å³) | First radius (Å) | Second radius (Å) |
| --- | --- | --- | --- | --- | --- |
| Zn4–O1 | 1.915 | 1 | 0.686 | 0.94 | 0.98 |
| Zn2–O2 | 1.917 | 1 | 0.687 | 0.94 | 0.98 |
| Zn8–O4 | 1.917 | 1 | 0.686 | 0.94 | 0.98 |
| Zn8–O4 | 1.918 | 1 | 0.684 | 0.94 | 0.98 |
| Zn4–O2 | 1.920 | 2 | 0.678 | 0.94 | 0.98 |
| Zn2–O3 | 1.926 | 1 | 0.667 | 0.94 | 0.98 |
| Zn2–O3 | 1.928 | 1 | 0.665 | 0.94 | 0.98 |
| Zn7–O3 | 1.937 | 1 | 0.654 | 0.95 | 0.99 |
| Zn3–O1 | 1.948 | 1 | 0.636 | 0.95 | 0.99 |
| Zn6–O1 | 1.968 | 2 | 0.611 | 0.96 | 1.00 |
| Zn1–O2 | 1.975 | 1 | 0.593 | 0.97 | 1.01 |
| Zn8–O3 | 1.976 | 1 | 0.595 | 0.97 | 1.01 |
| Zn6–O4 | 1.991 | 1 | 0.577 | 0.98 | 1.02 |
| Zn5–O4 | 2.006 | 1 | 0.553 | 0.98 | 1.02 |
| Zn7–F15 | 1.957 | 1 | 0.541 | 0.96 | 1.00 |
| Zn4–F2 | 1.958 | 1 | 0.532 | 0.96 | 1.00 |
| Zn2–F1 | 1.978 | 1 | 0.510 | 0.97 | 1.01 |
| Zn7–F24 | 1.986 | 1 | 0.506 | 0.97 | 1.01 |
| Zn7–F24 | 1.987 | 1 | 0.505 | 0.97 | 1.01 |
| Zn1–F17 | 1.994 | 1 | 0.488 | 0.98 | 1.02 |
| Zn8–F16 | 2.012 | 1 | 0.467 | 0.99 | 1.03 |
| Zn3–F11 | 2.041 | 1 | 0.444 | 1.00 | 1.04 |
| Zn5–F21 | 2.045 | 2 | 0.435 | 1.00 | 1.04 |
| Zn5–F2 | 2.052 | 1 | 0.424 | 1.01 | 1.05 |
| Zn1–F7 | 2.053 | 2 | 0.428 | 1.01 | 1.05 |
| Zn5–F2 | 2.054 | 1 | 0.423 | 1.01 | 1.05 |
| Zn7–F25 | 2.059 | 1 | 0.427 | 1.01 | 1.05 |
| Zn5–F3 | 2.061 | 1 | 0.412 | 1.01 | 1.05 |
| Zn3–F1 | 2.069 | 1 | 0.410 | 1.01 | 1.06 |
| Zn3–F1 | 2.070 | 1 | 0.408 | 1.01 | 1.06 |
| Zn3–F10 | 2.072 | 2 | 0.415 | 1.02 | 1.06 |
| Zn1–F16 | 2.087 | 2 | 0.392 | 1.02 | 1.06 |
| Zn6–F15 | 2.161 | 1 | 0.325 | 1.06 | 1.10 |
| Zn6–F15 | 2.168 | 1 | 0.320 | 1.06 | 1.11 |
| Mg10–F28 | 1.937 | 1 | 0.328 | 0.85 | 1.08 |
| Mg2–F5 | 1.964 | 1 | 0.304 | 0.86 | 1.10 |
| Mg5–F14 | 1.965 | 1 | 0.301 | 0.86 | 1.10 |
| Mg4–F13 | 1.967 | 1 | 0.301 | 0.87 | 1.10 |
| Mg6–F26 | 1.970 | 1 | 0.298 | 0.87 | 1.10 |
| Mg6–F4 | 1.971 | 1 | 0.297 | 0.87 | 1.10 |
| Mg9–F27 | 1.971 | 1 | 0.298 | 0.87 | 1.10 |
| Mg7–F6 | 1.974 | 1 | 0.295 | 0.87 | 1.11 |
| Mg7–F19 | 1.974 | 1 | 0.295 | 0.87 | 1.11 |
| Mg8–F8 | 1.974 | 1 | 0.295 | 0.87 | 1.11 |
| Mg1–F12 | 1.975 | 1 | 0.294 | 0.87 | 1.11 |
| Mg2–F20 | 1.976 | 1 | 0.293 | 0.87 | 1.11 |
| Mg3–F22 | 1.978 | 1 | 0.291 | 0.87 | 1.11 |
| Mg4–F23 | 1.978 | 1 | 0.291 | 0.87 | 1.11 |
| Mg9–F9 | 1.979 | 1 | 0.290 | 0.87 | 1.11 |
| Mg1–F18 | 1.983 | 1 | 0.287 | 0.87 | 1.11 |
| Mg8–F21 | 1.983 | 1 | 0.285 | 0.87 | 1.11 |
| Mg3–F3 | 1.986 | 2 | 0.288 | 0.87 | 1.11 |
| Mg8–F17 | 1.987 | 2 | 0.285 | 0.87 | 1.11 |
| Mg3–F7 | 1.990 | 1 | 0.279 | 0.88 | 1.11 |
| Mg5–F11 | 1.990 | 2 | 0.290 | 0.88 | 1.11 |
| Mg6–F22 | 1.991 | 1 | 0.283 | 0.88 | 1.11 |
| Mg6–F22 | 1.992 | 1 | 0.283 | 0.88 | 1.12 |
| Mg10–F25 | 1.992 | 2 | 0.288 | 0.88 | 1.12 |
| Mg1–F8 | 1.995 | 2 | 0.280 | 0.88 | 1.12 |
| Mg4–F4 | 1.995 | 2 | 0.280 | 0.88 | 1.12 |
| Mg7–F23 | 1.996 | 2 | 0.280 | 0.88 | 1.12 |
| Mg2–F14 | 1.997 | 2 | 0.278 | 0.88 | 1.12 |
| Mg9–F18 | 1.998 | 2 | 0.278 | 0.88 | 1.12 |
| Mg10–F20 | 1.998 | 2 | 0.278 | 0.88 | 1.12 |
| Mg4–F5 | 2.000 | 2 | 0.276 | 0.88 | 1.12 |
| Mg8–F26 | 2.000 | 2 | 0.276 | 0.88 | 1.12 |
| Mg7–F28 | 2.002 | 2 | 0.274 | 0.88 | 1.12 |
| Mg1–F13 | 2.004 | 1 | 0.272 | 0.88 | 1.12 |
| Mg2–F9 | 2.004 | 2 | 0.273 | 0.88 | 1.12 |
| Mg1–F13 | 2.005 | 1 | 0.272 | 0.88 | 1.12 |
| Mg9–F19 | 2.006 | 1 | 0.271 | 0.88 | 1.12 |
| Mg9–F19 | 2.007 | 1 | 0.271 | 0.88 | 1.12 |
| Mg5–F6 | 2.008 | 2 | 0.270 | 0.88 | 1.12 |
| Mg6–F27 | 2.008 | 2 | 0.270 | 0.88 | 1.12 |
| Mg5–F10 | 2.013 | 1 | 0.271 | 0.89 | 1.13 |
| Mg3–F12 | 2.014 | 2 | 0.265 | 0.89 | 1.13 |
| Mg10–F24 | 2.031 | 1 | 0.254 | 0.89 | 1.14 |

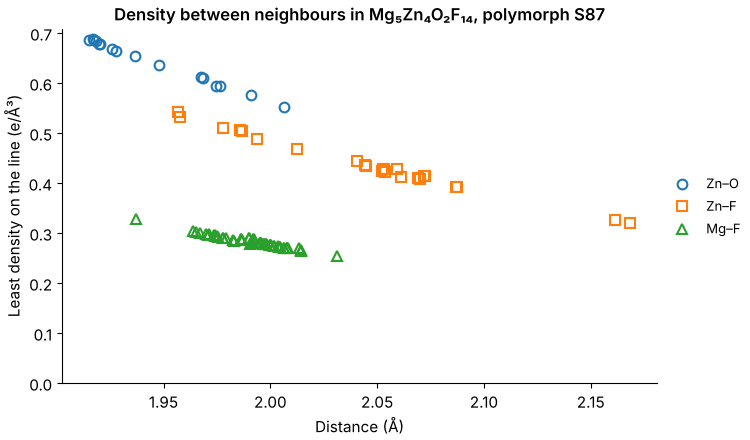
The least electron density on the straight line between each pair of neighbours, against their distance.

This is the density in e/Å³ along the densest contact of each pair of elements, against the share of the way from the first atom to the second.

| Share | Zn–O, 1.92 Å | Zn–F, 1.96 Å | Mg–F, 1.94 Å |
| --- | --- | --- | --- |
| 0.15 | 45.5 | 43.5 | 19.4 |
| 0.20 | 22.1 | 20.6 | 8.46 |
| 0.25 | 9.42 | 8.66 | 3.51 |
| 0.30 | 4.03 | 3.67 | 1.47 |
| 0.35 | 1.88 | 1.69 | 0.669 |
| 0.40 | 1.04 | 0.9 | 0.385 |
| 0.45 | 0.738 | 0.605 | 0.328 |
| 0.50 | 0.692 | 0.542 | 0.394 |
| 0.55 | 0.801 | 0.631 | 0.565 |
| 0.60 | 1.07 | 0.888 | 0.88 |
| 0.65 | 1.53 | 1.39 | 1.43 |
| 0.70 | 2.25 | 2.26 | 2.36 |
| 0.75 | 3.35 | 3.76 | 3.93 |
| 0.80 | 4.85 | 6.19 | 6.45 |
| 0.85 | 6.76 | 9.62 | 9.96 |

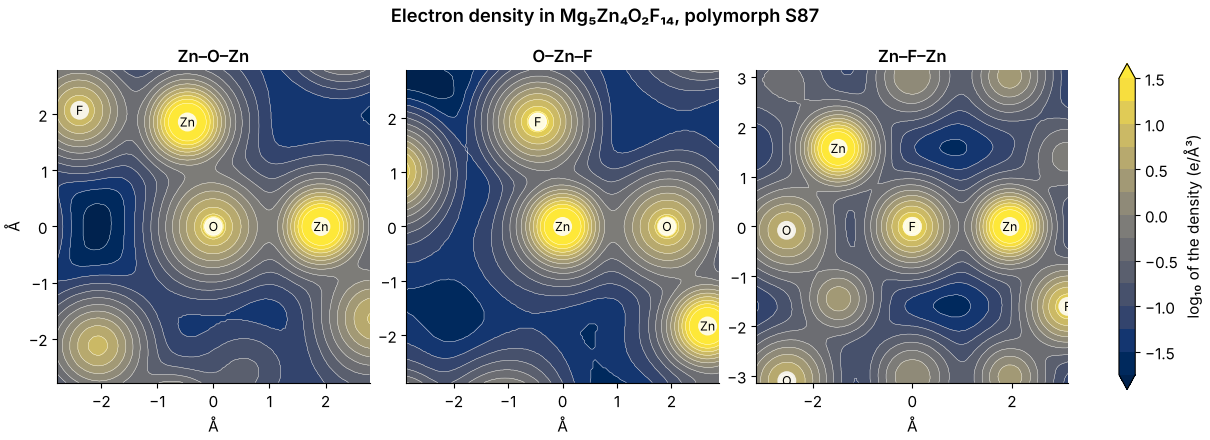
The density of all electrons in planes through Zn–O–Zn, O–Zn–F and Zn–F–Zn, with contours a quarter of a decade apart. Atoms within 0.35 Å of a plane are labelled.

The electron localisation function, ELF, is near 1 where electrons pair, 0.5 in a uniform gas, and near 0 between closed shells. It was found from the smooth valence orbitals on a grid of 18×56×120 points, so it is only qualitative near a nucleus, and means nothing inside the cores. These are its values along the same lines.

| Share | Zn–O | Zn–F | Mg–F |
| --- | --- | --- | --- |
| 0.25 | 0.03 | 0.03 | 0.04 |
| 0.30 | 0.07 | 0.07 | 0.11 |
| 0.35 | 0.13 | 0.12 | 0.25 |
| 0.40 | 0.17 | 0.14 | 0.42 |
| 0.45 | 0.18 | 0.12 | 0.56 |
| 0.50 | 0.26 | 0.15 | 0.66 |
| 0.55 | 0.47 | 0.31 | 0.74 |
| 0.60 | 0.70 | 0.56 | 0.80 |
| 0.65 | 0.82 | 0.75 | 0.83 |
| 0.70 | 0.84 | 0.82 | 0.85 |
| 0.75 | 0.81 | 0.82 | 0.83 |

| Pair | Mean ELF where the density is least |
| --- | --- |
| Zn–O | 0.22 |
| Zn–F | 0.10 |
| Mg–F | 0.50 |

Only the outer shell of Mg counts in this ELF, which raises it beside that element even where a bond is ionic. A high value there doesn't show covalent bonding.

Its maxima above 0.6 that lie over 0.45 Å from every nucleus mark bonding pairs, lone pairs, or the closed outer shell of an anion or a cation. One this close to a heavy atom can lie inside its core. In a void with almost no density the function is unreliable. Those over 0.5 Å beyond the nearest atom's covalent radius aren't listed. This is the highest beside each site.

| Nearest site | ELF | Fractional position | Distance (Å) | Next nearest | Its distance (Å) |
| --- | --- | --- | --- | --- | --- |
| F24 | 0.86 | 0.833 0.036 0.350 | 0.55 | Zn7 | 2.16 |
| F1 | 0.86 | 0.778 0.196 0.400 | 0.55 | Zn3 | 2.19 |
| F11 | 0.85 | 0.333 0.214 0.308 | 0.55 | Zn3 | 2.20 |
| F2 | 0.85 | 0.167 0.464 0.658 | 0.52 | Zn4 | 2.11 |
| F25 | 0.85 | 0.333 0.732 0.317 | 0.52 | Zn7 | 2.12 |
| F10 | 0.85 | 0.833 0.536 0.350 | 0.60 | Zn3 | 2.36 |
| F15 | 0.85 | 0.278 0.679 0.417 | 0.55 | Zn7 | 2.06 |
| O2 | 0.85 | 0.667 0.196 0.608 | 0.54 | Zn1 | 1.44 |
| O4 | 0.85 | 0.667 0.679 0.600 | 0.62 | Zn5 | 1.40 |
| F16 | 0.85 | 0.167 0.946 0.650 | 0.51 | Zn8 | 2.05 |
| O1 | 0.85 | 0.111 0.500 0.492 | 0.59 | Zn6 | 1.39 |
| F20 | 0.85 | 0.389 0.018 0.192 | 0.57 | Mg2 | 1.40 |
| O3 | 0.85 | 0.222 0.929 0.500 | 0.55 | Zn8 | 1.45 |
| F21 | 0.85 | 0.167 0.768 0.692 | 0.56 | Zn5 | 2.06 |
| F6 | 0.85 | 0.389 0.518 0.192 | 0.59 | Mg7 | 1.38 |
| F26 | 0.85 | 0.556 0.732 0.858 | 0.57 | Mg6 | 1.41 |
| F5 | 0.85 | 0.444 0.232 0.092 | 0.58 | Mg2 | 1.38 |
| F19 | 0.85 | 0.444 0.732 0.092 | 0.57 | Mg7 | 1.40 |
| F4 | 0.85 | 0.500 0.518 0.958 | 0.59 | Mg6 | 1.38 |
| F18 | 0.85 | 0.500 0.018 0.958 | 0.59 | Mg1 | 1.40 |
| F12 | 0.85 | 0.556 0.232 0.858 | 0.59 | Mg1 | 1.39 |
| F3 | 0.85 | 0.611 0.518 0.767 | 0.55 | Mg3 | 2.08 |
| F17 | 0.85 | 0.611 0.018 0.767 | 0.57 | Zn1 | 2.05 |
| F28 | 0.85 | 0.889 0.768 0.200 | 0.56 | Mg10 | 1.39 |
| F7 | 0.85 | 0.111 0.250 0.742 | 0.56 | Mg3 | 1.47 |
| F13 | 0.85 | 0.000 0.268 0.967 | 0.55 | Mg4 | 1.44 |
| F22 | 0.85 | 0.056 0.482 0.842 | 0.53 | Mg3 | 1.44 |
| F23 | 0.85 | 0.944 0.464 0.083 | 0.56 | Mg4 | 1.47 |
| F14 | 0.84 | 0.889 0.250 0.208 | 0.54 | Mg5 | 1.45 |
| F8 | 0.84 | 0.056 0.964 0.850 | 0.57 | Mg8 | 1.45 |
| F27 | 0.84 | 0.000 0.768 0.967 | 0.54 | Mg9 | 1.45 |
| F9 | 0.84 | 0.944 0.000 0.067 | 0.57 | Mg9 | 1.48 |

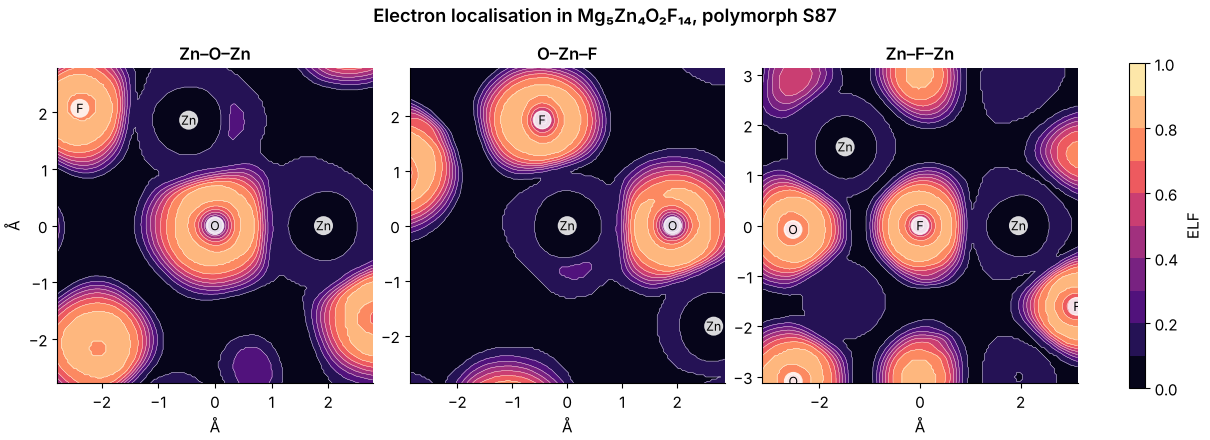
The electron localisation function of the valence electrons in planes through Zn–O–Zn, O–Zn–F and Zn–F–Zn. Atoms within 0.35 Å of a plane are labelled, and values inside their cores mean nothing. Any specks or ragged edges where the density is low are numerical noise.

VASP averages an electron's electrostatic energy in the smooth density over a small sphere round each nucleus. Between atoms of one element, a lower energy tends to bind the core electrons more tightly. It isn't a core level, which also feels exchange and correlation, and the true shape of the atom's own shells inside its sphere. So calculated core levels can split by more or less. These are VASP's values in eV, with the atoms in order of atomic number.

```
 average (electrostatic) potential at core
       1-120.8911       2-121.2500       3-121.4008       4-120.9862       5-119.6908
       6-119.7720       7-119.3087       8-119.5370       9-119.5662      10-119.5857
      11-119.6459      12-119.4646      13-119.5779      14-119.2918      15-119.2075
      16-119.4094      17-119.5103      18-119.5631      19-119.7000      20-119.6279
      21-119.6018      22-119.5035      23-119.5491      24-119.7255      25-119.7129
      26-119.4223      27-119.6263      28-120.1410      29-119.3910      30-119.5378
      31-119.4999      32-119.7075      33 -40.2568      34 -40.3453      35 -40.1831
      36 -40.3027      37 -40.2479      38 -40.2358      39 -40.3882      40 -40.2733
      41 -40.3137      42 -40.4552      43 -69.6557      44 -69.8931      45 -69.5372
      46 -69.6537      47 -69.6497      48 -69.6756      49 -70.2139      50 -69.6665
```

| Site | Energy at the core (eV) | Below the element's mean (eV) | Madelung potential of the Bader charges (V) | Of the nominal charges (V) |
| --- | --- | --- | --- | --- |
| Mg1 | -40.257 | -0.04 | -19.14 | -22.48 |
| Mg2 | -40.345 | +0.05 | -19.15 | -22.37 |
| Mg3 | -40.183 | -0.12 | -19.18 | -22.66 |
| Mg4 | -40.303 | 0.00 | -19.11 | -22.39 |
| Mg5 | -40.248 | -0.05 | -18.90 | -21.99 |
| Mg6 | -40.236 | -0.06 | -19.15 | -22.50 |
| Mg7 | -40.388 | +0.09 | -19.07 | -22.27 |
| Mg8 | -40.273 | -0.03 | -19.04 | -22.50 |
| Mg9 | -40.314 | +0.01 | -19.09 | -22.35 |
| Mg10 | -40.455 | +0.15 | -18.67 | -21.69 |
| Zn1 | -69.656 | -0.09 | -16.44 | -22.18 |
| Zn2 | -69.893 | +0.15 | -13.97 | -21.85 |
| Zn3 | -69.537 | -0.21 | -15.99 | -21.60 |
| Zn4 | -69.654 | -0.09 | -14.42 | -22.85 |
| Zn5 | -69.650 | -0.09 | -16.55 | -22.42 |
| Zn6 | -69.676 | -0.07 | -14.96 | -22.73 |
| Zn7 | -70.214 | +0.47 | -15.16 | -20.60 |
| Zn8 | -69.666 | -0.08 | -14.37 | -22.35 |
| O1 | -120.891 | -0.24 | +16.16 | +24.86 |
| O2 | -121.250 | +0.12 | +16.55 | +25.56 |
| O3 | -121.401 | +0.27 | +16.72 | +26.18 |
| O4 | -120.986 | -0.15 | +16.16 | +24.75 |
| F1 | -119.691 | +0.12 | +9.35 | +12.97 |
| F2 | -119.772 | +0.20 | +9.41 | +12.41 |
| F3 | -119.309 | -0.26 | +9.85 | +11.81 |
| F4 | -119.537 | -0.03 | +10.86 | +12.40 |
| F5 | -119.566 | 0.00 | +10.87 | +12.47 |
| F6 | -119.586 | +0.02 | +10.80 | +12.48 |
| F7 | -119.646 | +0.08 | +9.66 | +12.14 |
| F8 | -119.465 | -0.10 | +10.80 | +12.28 |
| F9 | -119.578 | +0.01 | +10.84 | +12.44 |
| F10 | -119.292 | -0.28 | +9.15 | +12.06 |
| F11 | -119.207 | -0.36 | +9.55 | +11.97 |
| F12 | -119.409 | -0.16 | +10.69 | +12.11 |
| F13 | -119.510 | -0.06 | +10.82 | +12.33 |
| F14 | -119.563 | 0.00 | +10.74 | +12.38 |
| F15 | -119.700 | +0.13 | +9.24 | +12.71 |
| F16 | -119.628 | +0.06 | +9.58 | +12.75 |
| F17 | -119.602 | +0.03 | +10.21 | +12.43 |
| F18 | -119.504 | -0.06 | +10.81 | +12.33 |
| F19 | -119.549 | -0.02 | +10.84 | +12.43 |
| F20 | -119.725 | +0.16 | +10.92 | +12.66 |
| F21 | -119.713 | +0.15 | +9.70 | +12.26 |
| F22 | -119.422 | -0.14 | +10.75 | +12.21 |
| F23 | -119.626 | +0.06 | +10.91 | +12.53 |
| F24 | -120.141 | +0.57 | +9.58 | +13.14 |
| F25 | -119.391 | -0.18 | +9.79 | +12.41 |
| F26 | -119.538 | -0.03 | +10.86 | +12.32 |
| F27 | -119.500 | -0.07 | +10.81 | +12.32 |
| F28 | -119.707 | +0.14 | +10.98 | +12.69 |

The Madelung potentials are Ewald sums over point charges at the other nuclei. A higher one binds electrons more tightly, but it leaves out the atom's own charge and the shapes of its neighbours, so it need not follow small shifts. Their energy, E = ½ Σ qV, is -8.20 eV per atom with the Bader charges and -13.50 with the nominal ones.

## Thermal expansion and heat capacity of polymorph S87

The phonons here are calculated in the learned interatomic potential that was used for the structure search.

A harmonic crystal doesn't expand. A real one does because its frequencies change with strain, so that straining it can lower the phonons' free energy at the cost of some elastic energy. Two routes are taken. The first expands to first order about the static structure, which gives every direction. The second finds the least of the free energy over several volumes, which also gives the bulk modulus against temperature, but it keeps the static shape of the cell at each volume. Neither includes the change of frequency that the phonons' own amplitudes bring.

### Polymorph S87

The structure (Cm, 50 atoms) was taken from DFT and relaxed again in the learned potential, since phonons need a structure at rest in the forces that are used. Its volume went from 11.158 to 11.225 Å³ per atom, a change of 0.6%, and the furthest that an atom moved within the cell was 0.063 Å. The conventional cell is then a = 38.526, b = 3.090 and c = 9.427 Å, with α = 90.0°, β = 90.0° and γ = 90.0°.

The force constants come from moving each of the 50 atoms of the primitive cell by ±0.02 Å along three axes, in a supercell of 2900 atoms. On a mesh of 18×6×2 wave vectors, which avoids Γ, the frequencies reach 19.40 THz and average 9.41 THz. As interpolated, the lowest is imaginary, at 0.37i THz, and the 0.01% of the modes that are imaginary or under 0.1 THz are left out of every sum.



The mesh's modes are spread as follows, per atom of the crystal. Each mode is divided among the elements by their shares of its kinetic energy.

| Frequency (THz) | All | O | F | Mg | Zn |
| --- | --- | --- | --- | --- | --- |
| 0.00 to 0.65 | 0.0020 | 0.0001 | 0.0008 | 0.0004 | 0.0008 |
| 0.65 to 1.29 | 0.0059 | 0.0003 | 0.0020 | 0.0008 | 0.0028 |
| 1.29 to 1.94 | 0.0237 | 0.0013 | 0.0075 | 0.0021 | 0.0128 |
| 1.94 to 2.59 | 0.0539 | 0.0024 | 0.0146 | 0.0045 | 0.0324 |
| 2.59 to 3.23 | 0.0928 | 0.0035 | 0.0265 | 0.0078 | 0.0549 |
| 3.23 to 3.88 | 0.1202 | 0.0042 | 0.0437 | 0.0133 | 0.0590 |
| 3.88 to 4.53 | 0.1517 | 0.0038 | 0.0770 | 0.0205 | 0.0503 |
| 4.53 to 5.17 | 0.1561 | 0.0024 | 0.0890 | 0.0242 | 0.0405 |
| 5.17 to 5.82 | 0.1537 | 0.0016 | 0.0977 | 0.0211 | 0.0333 |
| 5.82 to 6.47 | 0.1602 | 0.0013 | 0.1097 | 0.0198 | 0.0294 |
| 6.47 to 7.12 | 0.1439 | 0.0012 | 0.0891 | 0.0298 | 0.0238 |
| 7.12 to 7.76 | 0.1541 | 0.0013 | 0.0955 | 0.0338 | 0.0234 |
| 7.76 to 8.41 | 0.1428 | 0.0015 | 0.0812 | 0.0262 | 0.0339 |
| 8.41 to 9.06 | 0.1463 | 0.0008 | 0.1009 | 0.0253 | 0.0193 |
| 9.06 to 9.70 | 0.1389 | 0.0006 | 0.1053 | 0.0230 | 0.0100 |
| 9.70 to 10.35 | 0.1213 | 0.0006 | 0.0916 | 0.0228 | 0.0063 |
| 10.35 to 11.00 | 0.1130 | 0.0009 | 0.0778 | 0.0302 | 0.0040 |
| 11.00 to 11.64 | 0.1163 | 0.0012 | 0.0790 | 0.0302 | 0.0059 |
| 11.64 to 12.29 | 0.1315 | 0.0016 | 0.0811 | 0.0452 | 0.0036 |
| 12.29 to 12.94 | 0.1406 | 0.0053 | 0.0844 | 0.0460 | 0.0049 |
| 12.94 to 13.58 | 0.1157 | 0.0061 | 0.0688 | 0.0373 | 0.0036 |
| 13.58 to 14.23 | 0.1254 | 0.0141 | 0.0672 | 0.0406 | 0.0034 |
| 14.23 to 14.88 | 0.0811 | 0.0124 | 0.0412 | 0.0250 | 0.0025 |
| 14.88 to 15.52 | 0.1000 | 0.0153 | 0.0605 | 0.0217 | 0.0024 |
| 15.52 to 16.17 | 0.0996 | 0.0379 | 0.0391 | 0.0176 | 0.0051 |
| 16.17 to 16.82 | 0.0544 | 0.0209 | 0.0196 | 0.0121 | 0.0019 |
| 16.82 to 17.46 | 0.0580 | 0.0298 | 0.0151 | 0.0098 | 0.0032 |
| 17.46 to 18.11 | 0.0515 | 0.0312 | 0.0099 | 0.0071 | 0.0033 |
| 18.11 to 18.76 | 0.0320 | 0.0256 | 0.0030 | 0.0014 | 0.0021 |
| 18.76 to 19.40 | 0.0133 | 0.0106 | 0.0012 | 0.0005 | 0.0011 |

#### Heat capacity and entropy

With x = hν/kT, a mode adds k·x²eˣ/(eˣ − 1)² to the heat capacity, k[x/(eˣ − 1) − ln(1 − e⁻ˣ)] to the entropy, and hν/2 + kT ln(1 − e⁻ˣ) to the free energy. These are averaged over the mesh, and given per atom. The mean square frequency is 107.46 THz², which corresponds to a Debye temperature of (h/k)·√(5⟨ν²⟩/3) = 642 K.

| T (K) | Free energy (meV) | Energy (meV) | Entropy (k) | Cv (k) | Cv (J/(g K)) |
| --- | --- | --- | --- | --- | --- |
| 0 | 58.39 | 58.39 | 0.0000 | 0.0000 | 0.0000 |
| 30 | 58.37 | 58.45 | 0.0303 | 0.0889 | 0.0271 |
| 40 | 58.33 | 58.56 | 0.0683 | 0.1847 | 0.0564 |
| 50 | 58.25 | 58.77 | 0.1219 | 0.3033 | 0.0926 |
| 75 | 57.80 | 59.79 | 0.3079 | 0.6423 | 0.1961 |
| 100 | 56.89 | 61.54 | 0.5401 | 0.9852 | 0.3007 |
| 125 | 55.45 | 64.01 | 0.7943 | 1.2984 | 0.3963 |
| 150 | 53.46 | 67.11 | 1.0556 | 1.5690 | 0.4789 |
| 200 | 47.80 | 74.81 | 1.5673 | 1.9809 | 0.6046 |
| 250 | 40.01 | 83.98 | 2.0410 | 2.2562 | 0.6886 |
| 300 | 30.28 | 94.13 | 2.4697 | 2.4408 | 0.7450 |
| 350 | 18.79 | 104.93 | 2.8561 | 2.5677 | 0.7837 |
| 400 | 5.72 | 116.20 | 3.2052 | 2.6574 | 0.8111 |
| 450 | −8.78 | 127.80 | 3.5221 | 2.7226 | 0.8310 |
| 500 | −24.59 | 139.64 | 3.8116 | 2.7712 | 0.8458 |
| 600 | −59.70 | 163.83 | 4.3232 | 2.8373 | 0.8660 |
| 700 | −98.90 | 188.47 | 4.7639 | 2.8786 | 0.8786 |
| 800 | −141.65 | 213.40 | 5.1502 | 2.9062 | 0.8870 |
| 900 | −187.54 | 238.53 | 5.4937 | 2.9253 | 0.8929 |
| 1000 | −236.23 | 263.80 | 5.8026 | 2.9392 | 0.8971 |

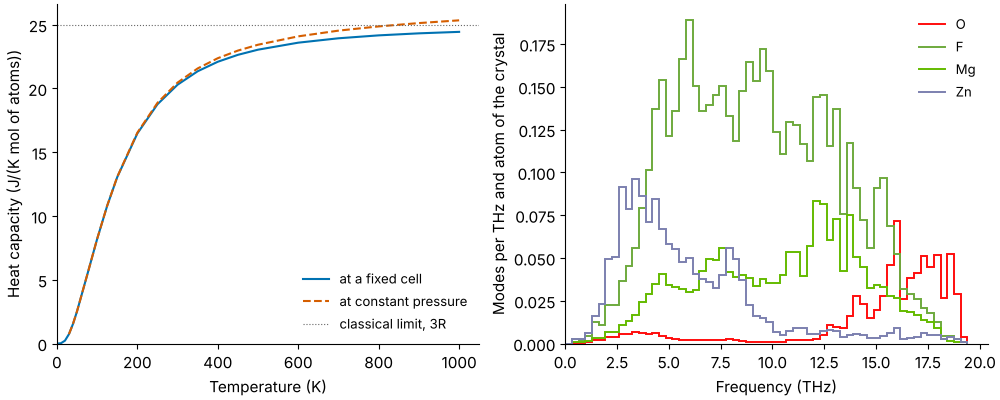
The lattice's heat capacity in S87 (left), and the density of the phonons from which it comes, divided among the elements by their shares of each mode's kinetic energy (right).

#### Stiffness

The cell was strained by ±0.6% in each of the six Voigt directions, with shears as engineering strains, and its atoms were relaxed each time. x, y and z are the Cartesian axes in which the conventional cell's unit vectors are a = (0.000, 0.001, 1.000), b = (−1.000, 0.000, 0.000), c = (0.000, −1.000, 0.000). Stresses are in GPa, and positive in tension.

| Strain | xx | yy | zz | yz | xz | xy | Energy (meV/atom) | Largest shift (Å) |
| --- | --- | --- | --- | --- | --- | --- | --- | --- |
| +xx | 1.156 | 0.390 | 0.406 | 0.016 | 0.000 | 0.000 | 0.247 | 0.012 |
| −xx | −1.189 | −0.400 | −0.417 | −0.016 | 0.000 | 0.000 | 0.252 | 0.011 |
| +yy | 0.389 | 0.780 | 0.492 | −0.012 | 0.000 | 0.000 | 0.167 | 0.014 |
| −yy | −0.400 | −0.790 | −0.514 | 0.011 | 0.000 | 0.000 | 0.169 | 0.014 |
| +zz | 0.403 | 0.491 | 0.901 | 0.008 | 0.000 | 0.000 | 0.193 | 0.011 |
| −zz | −0.421 | −0.515 | −0.926 | −0.010 | 0.000 | 0.000 | 0.197 | 0.010 |
| +yz | 0.016 | −0.012 | 0.011 | 0.265 | 0.000 | 0.000 | 0.059 | 0.030 |
| −yz | −0.016 | 0.011 | −0.007 | −0.272 | 0.000 | 0.000 | 0.060 | 0.029 |
| +xz | 0.000 | −0.002 | 0.000 | −0.002 | 0.252 | 0.011 | 0.053 | 0.045 |
| −xz | 0.000 | −0.002 | 0.000 | −0.002 | −0.252 | −0.011 | 0.053 | 0.045 |
| +xy | 0.002 | 0.000 | −0.001 | 0.000 | 0.010 | 0.247 | 0.052 | 0.030 |
| −xy | 0.002 | 0.000 | −0.001 | 0.000 | −0.010 | −0.247 | 0.052 | 0.030 |

Each column of the stiffness is the difference between two such stresses over 0.012. So C₁₁ = (1.156 − (−1.189))/0.012 = 195.4 GPa. Making the matrix symmetric and giving it the relaxed structure's symmetry changes no entry by more than 0.1 GPa.

| C (GPa) | xx | yy | zz | yz | xz | xy |
| --- | --- | --- | --- | --- | --- | --- |
| xx | 195.4 | 65.8 | 68.6 | 2.7 | 0.0 | 0.0 |
| yy | 65.8 | 130.9 | 83.8 | −1.9 | 0.0 | 0.0 |
| zz | 68.6 | 83.8 | 152.2 | 1.5 | 0.0 | 0.0 |
| yz | 2.7 | −1.9 | 1.5 | 44.7 | 0.0 | 0.0 |
| xz | 0.0 | 0.0 | 0.0 | 0.0 | 42.1 | 1.8 |
| xy | 0.0 | 0.0 | 0.0 | 0.0 | 1.8 | 41.2 |

Its least eigenvalue is 39.8 GPa, so it resists every strain. Its inverse is the compliance S, and one over the sum of S's upper left nine entries is the static bulk modulus under even pressure, 100.1 GPa.

#### Grüneisen parameters

The force constants were calculated again in each of the twelve strained cells. A mode with eigenvector e and angular frequency ω then has γᵢ = −⟨e|∂D/∂εᵢ|e⟩/(2ω²) = −∂ln ω/∂εᵢ, where D is the dynamical matrix, and its volume parameter is the mean of γ along x, y and z. The optical modes at Γ are these. Each tensor is given the relaxed structure's symmetry, since a supercell can have less. Modes within 0.005 THz share their mean. No separate long-range electric term is added to the phonons, so the splitting of longitudinal from transverse optical modes is missing at Γ and rough near it.

| Mode | THz | Mostly | γ xx | γ yy | γ zz | γ volume |
| --- | --- | --- | --- | --- | --- | --- |
| 4 | 1.26 | F 71% | 25.22 | 0.28 | 12.05 | 12.51 |
| 5 | 1.54 | F 42% | −0.09 | 0.37 | −0.94 | −0.22 |
| 6 | 1.64 | Zn 44% | −0.12 | 0.68 | 0.67 | 0.41 |
| 7 | 1.73 | Zn 45% | 0.92 | 0.69 | 1.50 | 1.04 |
| 8 | 1.94 | Zn 60% | 0.42 | 1.02 | 0.54 | 0.66 |
| 9 | 2.01 | Zn 77% | −0.73 | −1.83 | −0.52 | −1.03 |
| 10 | 2.44 | F 49% | 0.34 | 0.95 | 1.05 | 0.78 |
| 11 | 2.46 | Zn 73% | −2.05 | −0.54 | −0.91 | −1.17 |
| 12 | 2.55 | Zn 79% | −0.41 | −0.33 | 0.13 | −0.20 |
| 13 | 2.90 | F 48% | 0.59 | 0.96 | 0.67 | 0.74 |
| 14 | 2.92 | Zn 58% | −1.27 | 0.27 | 0.10 | −0.30 |
| 15 | 2.95 | F 69% | −0.68 | −0.69 | −1.09 | −0.82 |
| 16 | 3.02 | F 54% | −0.49 | −0.73 | −1.01 | −0.74 |
| 17 | 3.22 | Zn 67% | 0.93 | 0.90 | 0.84 | 0.89 |
| 18 | 3.22 | F 42% | 0.16 | −0.09 | −0.40 | −0.11 |
| 19 | 3.33 | Zn 55% | 0.50 | 0.87 | 0.89 | 0.76 |
| 20 | 3.47 | Zn 58% | −0.77 | 0.17 | 0.60 | 0.00 |
| 21 | 3.53 | F 53% | 0.92 | 0.93 | 1.45 | 1.10 |
| 22 | 3.54 | Zn 50% | −0.06 | −0.29 | 0.59 | 0.08 |
| 23 | 3.66 | F 69% | 0.08 | −0.12 | −0.20 | −0.08 |
| 24 | 3.71 | F 66% | −0.43 | 0.09 | −0.50 | −0.28 |
| 25 | 3.91 | F 61% | 0.10 | −0.17 | −0.11 | −0.06 |
| 26 | 3.94 | Zn 74% | −1.60 | 0.13 | −0.07 | −0.51 |
| 27 | 3.95 | F 77% | 0.09 | 0.40 | −0.38 | 0.03 |
| 28 | 4.01 | F 75% | −0.03 | 0.18 | −0.51 | −0.12 |
| 29 | 4.10 | F 49% | 0.29 | 0.28 | 0.35 | 0.31 |
| 30 | 4.22 | F 56% | 0.05 | 0.91 | 0.70 | 0.55 |
| 31 | 4.30 | F 56% | 0.05 | 0.87 | 0.77 | 0.56 |
| 32 | 4.41 | F 54% | 0.28 | 0.56 | 0.34 | 0.39 |
| 33 | 4.46 | F 53% | −0.13 | 0.74 | 0.70 | 0.44 |
| 34 | 4.48 | F 56% | 0.38 | 0.44 | 0.22 | 0.35 |
| 35 | 4.51 | F 54% | −0.25 | 0.63 | 0.82 | 0.40 |
| 36 | 4.59 | F 48% | −0.03 | 0.47 | 1.00 | 0.48 |
| 37 | 4.79 | F 46% | 0.12 | 0.47 | 0.32 | 0.31 |
| 38 | 4.79 | F 63% | 0.12 | 0.47 | 0.32 | 0.31 |
| 39 | 5.21 | F 52% | 0.79 | 0.66 | −0.13 | 0.44 |
| 40 | 5.42 | F 65% | 0.87 | 0.85 | 0.95 | 0.89 |
| 41 | 5.44 | F 57% | 0.46 | 0.42 | 0.71 | 0.53 |
| 42 | 5.50 | F 47% | −0.21 | 0.44 | 0.88 | 0.37 |
| 43 | 5.66 | F 83% | 0.66 | −0.06 | −0.01 | 0.19 |
| 44 | 5.74 | F 66% | 0.99 | 0.58 | 0.66 | 0.74 |
| 45 | 5.77 | F 57% | 0.95 | 0.83 | 0.81 | 0.87 |
| 46 | 5.81 | F 47% | 1.23 | 0.99 | 1.30 | 1.17 |
| 47 | 5.96 | F 64% | 1.00 | 0.92 | 1.01 | 0.98 |
| 48 | 6.08 | F 51% | 0.69 | 0.43 | 1.12 | 0.75 |
| 49 | 6.17 | F 77% | 1.02 | 0.57 | 0.65 | 0.75 |
| 50 | 6.18 | Mg 54% | −0.28 | 0.41 | 0.86 | 0.33 |
| 51 | 6.27 | F 65% | 0.86 | 0.84 | 1.04 | 0.92 |
| 52 | 6.36 | F 67% | 0.68 | 0.67 | 0.76 | 0.70 |
| 53 | 6.69 | F 75% | 1.33 | 0.73 | 0.86 | 0.97 |
| 54 | 6.84 | F 70% | 1.10 | 0.88 | 1.02 | 1.00 |
| 55 | 6.99 | F 65% | 1.21 | 0.65 | 0.83 | 0.89 |
| 56 | 7.04 | F 54% | 1.31 | 0.87 | 0.91 | 1.03 |
| 57 | 7.11 | F 59% | 1.23 | 0.76 | 0.85 | 0.95 |
| 58 | 7.14 | F 95% | 1.95 | 1.51 | 1.30 | 1.59 |
| 59 | 7.29 | F 57% | 1.12 | 0.90 | 0.76 | 0.93 |
| 60 | 7.30 | F 92% | 1.80 | 2.16 | 1.48 | 1.81 |
| 61 | 7.49 | F 66% | 1.05 | 0.76 | 0.86 | 0.89 |
| 62 | 7.55 | F 59% | 0.93 | 0.77 | 0.83 | 0.84 |
| 63 | 7.66 | F 97% | 2.04 | 1.77 | 1.54 | 1.79 |
| 64 | 7.73 | F 57% | 0.95 | 0.38 | 0.71 | 0.68 |
| 65 | 7.76 | F 59% | 0.91 | 0.51 | 0.85 | 0.76 |
| 66 | 7.83 | F 55% | 1.08 | 1.14 | 1.52 | 1.25 |
| 67 | 8.04 | F 73% | 0.72 | 1.02 | 0.57 | 0.77 |
| 68 | 8.06 | F 73% | 0.78 | 1.25 | 1.10 | 1.04 |
| 69 | 8.27 | F 59% | 1.12 | 0.57 | 0.82 | 0.83 |
| 70 | 8.31 | F 88% | 2.76 | 1.27 | 0.99 | 1.67 |
| 71 | 8.34 | F 60% | 1.15 | 1.00 | 1.63 | 1.26 |
| 72 | 8.52 | F 98% | 2.85 | 1.46 | 1.04 | 1.79 |
| 73 | 8.54 | F 51% | 0.98 | 1.16 | 1.63 | 1.26 |
| 74 | 8.58 | F 92% | 2.77 | 1.26 | 1.22 | 1.75 |
| 75 | 8.63 | F 94% | 2.67 | 1.18 | 1.17 | 1.67 |
| 76 | 8.72 | F 95% | 2.61 | 1.13 | 1.50 | 1.75 |
| 77 | 8.80 | F 98% | 2.68 | 1.18 | 1.61 | 1.82 |
| 78 | 8.86 | F 90% | 1.96 | 1.11 | 1.64 | 1.57 |
| 79 | 8.87 | F 72% | 1.96 | 1.11 | 1.64 | 1.57 |
| 80 | 8.87 | F 94% | 1.96 | 1.11 | 1.64 | 1.57 |
| 81 | 8.90 | F 75% | 1.02 | 0.81 | 1.18 | 1.00 |
| 82 | 8.92 | F 97% | 2.52 | 1.14 | 1.64 | 1.77 |
| 83 | 8.99 | F 97% | 2.64 | 0.98 | 1.90 | 1.84 |
| 84 | 9.20 | F 50% | 0.70 | 1.25 | 1.48 | 1.14 |
| 85 | 9.28 | F 87% | 2.29 | 1.34 | 1.49 | 1.70 |
| 86 | 9.50 | F 82% | 1.81 | 0.63 | 0.35 | 0.93 |
| 87 | 9.61 | F 77% | 2.27 | 1.76 | 1.37 | 1.80 |
| 88 | 10.03 | F 71% | 1.11 | 0.64 | 1.02 | 0.92 |
| 89 | 10.27 | F 86% | 0.76 | 1.18 | 1.46 | 1.13 |
| 90 | 10.84 | F 48% | 0.99 | 0.77 | 0.95 | 0.90 |
| 91 | 10.90 | F 57% | 0.82 | 1.29 | 1.36 | 1.16 |
| 92 | 11.04 | F 65% | 1.05 | 1.33 | 1.38 | 1.26 |
| 93 | 11.16 | F 61% | 1.08 | 1.47 | 1.50 | 1.35 |
| 94 | 11.26 | F 56% | 0.85 | 1.15 | 1.29 | 1.09 |
| 95 | 11.44 | F 58% | 1.23 | 1.49 | 1.49 | 1.41 |
| 96 | 11.48 | F 69% | 1.09 | 1.00 | 1.37 | 1.15 |
| 97 | 11.61 | F 49% | 1.02 | 1.99 | 1.60 | 1.54 |
| 98 | 11.82 | F 64% | 1.25 | 1.51 | 1.81 | 1.52 |
| 99 | 11.83 | F 63% | 1.47 | 0.58 | 0.40 | 0.82 |
| 100 | 11.94 | Mg 54% | 3.36 | 1.16 | 1.35 | 1.96 |
| 101 | 11.95 | F 71% | 1.36 | 0.99 | 1.44 | 1.26 |
| 102 | 12.02 | F 56% | 0.99 | 1.85 | 2.04 | 1.63 |
| 103 | 12.15 | Mg 51% | 3.43 | 1.17 | 1.55 | 2.05 |
| 104 | 12.19 | Mg 52% | 3.49 | 1.33 | 1.62 | 2.14 |
| 105 | 12.21 | Mg 52% | 3.50 | 1.37 | 1.69 | 2.19 |
| 106 | 12.24 | Mg 51% | 3.47 | 1.30 | 1.67 | 2.15 |
| 107 | 12.28 | F 57% | 1.25 | 2.07 | 2.14 | 1.82 |
| 108 | 12.42 | F 52% | 3.24 | 1.24 | 1.53 | 2.00 |
| 109 | 12.51 | F 51% | 3.17 | 1.14 | 1.53 | 1.95 |
| 110 | 12.53 | F 49% | 1.12 | 2.29 | 2.58 | 2.00 |
| 111 | 12.59 | F 50% | 1.69 | 1.44 | 1.60 | 1.58 |
| 112 | 12.60 | F 50% | 2.84 | 0.70 | 0.83 | 1.46 |
| 113 | 12.68 | F 54% | 3.09 | 1.32 | 1.62 | 2.01 |
| 114 | 12.75 | F 53% | 1.50 | 1.19 | 1.52 | 1.40 |
| 115 | 12.78 | O 75% | 1.04 | 1.18 | 0.61 | 0.95 |
| 116 | 12.94 | F 65% | 1.75 | 0.44 | 0.36 | 0.85 |
| 117 | 12.96 | F 66% | 1.63 | 1.91 | 2.41 | 1.98 |
| 118 | 13.11 | F 59% | 1.55 | 2.16 | 2.22 | 1.97 |
| 119 | 13.13 | F 58% | 1.45 | 2.21 | 2.30 | 1.99 |
| 120 | 13.37 | F 65% | 1.84 | 1.66 | 2.17 | 1.89 |
| 121 | 13.38 | F 65% | 1.41 | 1.46 | 1.61 | 1.49 |
| 122 | 13.53 | F 67% | 1.96 | 1.66 | 2.01 | 1.87 |
| 123 | 13.61 | F 65% | 1.95 | 1.68 | 1.86 | 1.83 |
| 124 | 13.69 | F 57% | 1.63 | 1.44 | 1.54 | 1.54 |
| 125 | 13.76 | F 68% | 1.82 | 1.83 | 2.30 | 1.98 |
| 126 | 13.98 | F 55% | 1.58 | 1.22 | 1.38 | 1.39 |
| 127 | 14.05 | F 62% | 1.50 | 1.26 | 1.37 | 1.38 |
| 128 | 14.25 | F 49% | 1.50 | 1.14 | 1.23 | 1.29 |
| 129 | 14.61 | Mg 49% | 1.37 | 0.69 | 0.74 | 0.93 |
| 130 | 14.63 | O 83% | 0.26 | 1.66 | 0.91 | 0.95 |
| 131 | 14.75 | F 82% | 1.19 | 1.30 | 1.60 | 1.36 |
| 132 | 15.24 | F 75% | 1.14 | 1.28 | 1.46 | 1.29 |
| 133 | 15.26 | O 59% | 1.53 | 1.07 | 0.97 | 1.19 |
| 134 | 15.60 | O 86% | 0.34 | 1.75 | 0.90 | 1.00 |
| 135 | 15.81 | F 77% | 1.06 | 1.55 | 1.63 | 1.41 |
| 136 | 15.92 | F 63% | 1.20 | 1.42 | 1.70 | 1.44 |
| 137 | 16.01 | O 86% | 0.56 | 1.34 | 1.01 | 0.97 |
| 138 | 16.04 | F 59% | 1.01 | 1.30 | 1.55 | 1.29 |
| 139 | 16.41 | F 65% | 1.04 | 1.64 | 1.54 | 1.41 |
| 140 | 16.57 | O 63% | 1.21 | 0.88 | 1.14 | 1.08 |
| 141 | 16.95 | F 49% | 1.16 | 1.23 | 1.55 | 1.32 |
| 142 | 17.15 | F 51% | 1.10 | 1.25 | 1.66 | 1.34 |
| 143 | 17.23 | O 67% | 1.06 | 0.83 | 1.32 | 1.07 |
| 144 | 17.30 | F 54% | 1.06 | 1.62 | 1.47 | 1.38 |
| 145 | 17.34 | F 50% | 1.16 | 1.31 | 1.49 | 1.32 |
| 146 | 17.80 | O 64% | 1.11 | 1.00 | 1.20 | 1.10 |
| 147 | 17.96 | F 48% | 1.03 | 1.53 | 1.39 | 1.32 |
| 148 | 18.04 | O 71% | 1.07 | 0.74 | 1.05 | 0.95 |
| 149 | 18.55 | O 75% | 1.09 | 0.90 | 1.06 | 1.02 |
| 150 | 19.10 | O 80% | 1.11 | 1.21 | 1.06 | 1.13 |

Over the whole mesh, with the branches numbered by frequency at each wave vector:

| Branch | Range (THz) | Mean γ | Its standard deviation | Heat capacity at 300 K (k) | Mostly |
| --- | --- | --- | --- | --- | --- |
| 1 | 0.37i to 2.65 | −0.34 | 0.53 | 0.983 | Zn 71% |
| 2 | 0.49 to 2.81 | −0.33 | 0.54 | 0.990 | Zn 71% |
| 3 | 0.98 to 2.93 | −0.25 | 0.57 | 0.988 | Zn 72% |
| 4 | 1.26 to 3.18 | 0.31 | 1.50 | 0.986 | Zn 67% |
| 5 | 1.39 to 3.27 | 0.23 | 0.86 | 0.984 | Zn 63% |
| 6 | 1.48 to 3.46 | 0.22 | 1.06 | 0.982 | Zn 62% |
| 7 | 1.85 to 3.64 | 0.24 | 0.84 | 0.981 | Zn 60% |
| 8 | 1.97 to 3.85 | 0.22 | 0.60 | 0.978 | Zn 57% |
| 9 | 2.12 to 3.94 | 0.23 | 0.33 | 0.977 | Zn 55% |
| 10 | 2.26 to 4.21 | 0.05 | 0.47 | 0.975 | Zn 47% |
| 11 | 2.34 to 4.28 | −0.02 | 0.48 | 0.973 | Zn 43% |
| 12 | 2.49 to 4.36 | 0.01 | 0.28 | 0.972 | Zn 44% |
| 13 | 2.67 to 4.38 | 0.08 | 0.30 | 0.971 | Zn 46% |
| 14 | 2.78 to 4.44 | 0.06 | 0.22 | 0.969 | Zn 45% |
| 15 | 2.87 to 4.57 | −0.07 | 0.41 | 0.968 | F 45% |
| 16 | 2.98 to 4.65 | −0.03 | 0.57 | 0.966 | F 48% |
| 17 | 3.06 to 4.75 | 0.05 | 0.35 | 0.965 | F 52% |
| 18 | 3.18 to 4.80 | 0.00 | 0.26 | 0.964 | F 52% |
| 19 | 3.25 to 4.90 | 0.09 | 0.25 | 0.962 | F 53% |
| 20 | 3.37 to 4.98 | 0.07 | 0.22 | 0.961 | F 55% |
| 21 | 3.45 to 5.00 | 0.09 | 0.25 | 0.960 | F 57% |
| 22 | 3.56 to 5.09 | 0.16 | 0.26 | 0.959 | F 56% |
| 23 | 3.64 to 5.20 | 0.13 | 0.23 | 0.957 | F 61% |
| 24 | 3.66 to 5.32 | 0.21 | 0.19 | 0.956 | F 60% |
| 25 | 3.78 to 5.45 | 0.20 | 0.21 | 0.955 | F 58% |
| 26 | 3.83 to 5.55 | 0.23 | 0.24 | 0.953 | F 62% |
| 27 | 3.93 to 5.62 | 0.28 | 0.23 | 0.952 | F 61% |
| 28 | 3.98 to 5.71 | 0.28 | 0.16 | 0.950 | F 61% |
| 29 | 4.03 to 5.81 | 0.46 | 0.20 | 0.949 | F 63% |
| 30 | 4.10 to 5.86 | 0.43 | 0.15 | 0.947 | F 60% |
| 31 | 4.22 to 5.88 | 0.50 | 0.20 | 0.945 | F 63% |
| 32 | 4.40 to 5.94 | 0.43 | 0.19 | 0.943 | F 67% |
| 33 | 4.48 to 5.96 | 0.45 | 0.19 | 0.942 | F 66% |
| 34 | 4.57 to 5.99 | 0.42 | 0.17 | 0.940 | F 67% |
| 35 | 4.60 to 6.04 | 0.45 | 0.19 | 0.939 | F 65% |
| 36 | 4.64 to 6.07 | 0.46 | 0.24 | 0.937 | F 67% |
| 37 | 4.75 to 6.12 | 0.46 | 0.19 | 0.936 | F 68% |
| 38 | 4.86 to 6.19 | 0.46 | 0.18 | 0.934 | F 65% |
| 39 | 5.06 to 6.22 | 0.48 | 0.19 | 0.932 | F 64% |
| 40 | 5.16 to 6.26 | 0.56 | 0.22 | 0.930 | F 65% |
| 41 | 5.21 to 6.32 | 0.59 | 0.15 | 0.928 | F 62% |
| 42 | 5.43 to 6.45 | 0.72 | 0.31 | 0.926 | F 63% |
| 43 | 5.46 to 6.56 | 0.58 | 0.17 | 0.924 | F 62% |
| 44 | 5.49 to 6.66 | 0.60 | 0.20 | 0.921 | F 62% |
| 45 | 5.58 to 6.74 | 0.60 | 0.17 | 0.919 | F 59% |
| 46 | 5.79 to 6.88 | 0.63 | 0.15 | 0.917 | F 60% |
| 47 | 5.81 to 6.95 | 0.62 | 0.13 | 0.915 | F 60% |
| 48 | 6.02 to 7.02 | 0.69 | 0.14 | 0.912 | F 62% |
| 49 | 6.17 to 7.18 | 0.68 | 0.19 | 0.910 | F 61% |
| 50 | 6.26 to 7.28 | 0.72 | 0.17 | 0.908 | F 61% |
| 51 | 6.38 to 7.41 | 0.72 | 0.16 | 0.905 | F 60% |
| 52 | 6.49 to 7.50 | 0.77 | 0.14 | 0.903 | F 59% |
| 53 | 6.61 to 7.57 | 0.75 | 0.12 | 0.901 | F 60% |
| 54 | 6.67 to 7.59 | 0.83 | 0.11 | 0.898 | F 61% |
| 55 | 6.84 to 7.62 | 0.83 | 0.11 | 0.896 | F 61% |
| 56 | 6.91 to 7.66 | 0.85 | 0.10 | 0.894 | F 58% |
| 57 | 7.03 to 7.72 | 0.88 | 0.16 | 0.891 | F 59% |
| 58 | 7.10 to 7.86 | 0.97 | 0.20 | 0.889 | F 60% |
| 59 | 7.20 to 7.89 | 0.98 | 0.17 | 0.886 | F 59% |
| 60 | 7.28 to 8.03 | 1.09 | 0.25 | 0.884 | F 60% |
| 61 | 7.38 to 8.16 | 1.04 | 0.17 | 0.881 | F 56% |
| 62 | 7.47 to 8.27 | 1.06 | 0.13 | 0.879 | F 58% |
| 63 | 7.55 to 8.33 | 1.05 | 0.17 | 0.877 | F 58% |
| 64 | 7.63 to 8.39 | 1.12 | 0.20 | 0.874 | F 61% |
| 65 | 7.73 to 8.47 | 1.07 | 0.14 | 0.872 | F 60% |
| 66 | 7.81 to 8.56 | 1.10 | 0.13 | 0.870 | F 59% |
| 67 | 7.89 to 8.66 | 1.13 | 0.14 | 0.867 | F 60% |
| 68 | 7.95 to 8.73 | 1.11 | 0.14 | 0.864 | F 61% |
| 69 | 8.08 to 8.81 | 1.17 | 0.14 | 0.862 | F 63% |
| 70 | 8.20 to 8.92 | 1.30 | 0.20 | 0.858 | F 67% |
| 71 | 8.29 to 8.98 | 1.30 | 0.18 | 0.856 | F 64% |
| 72 | 8.41 to 9.07 | 1.34 | 0.15 | 0.852 | F 65% |
| 73 | 8.48 to 9.15 | 1.32 | 0.16 | 0.849 | F 67% |
| 74 | 8.62 to 9.26 | 1.39 | 0.14 | 0.846 | F 71% |
| 75 | 8.64 to 9.32 | 1.39 | 0.18 | 0.843 | F 72% |
| 76 | 8.67 to 9.40 | 1.49 | 0.17 | 0.839 | F 75% |
| 77 | 8.75 to 9.51 | 1.50 | 0.17 | 0.837 | F 75% |
| 78 | 8.80 to 9.56 | 1.55 | 0.15 | 0.834 | F 77% |
| 79 | 8.85 to 9.69 | 1.52 | 0.21 | 0.831 | F 75% |
| 80 | 8.89 to 9.77 | 1.58 | 0.16 | 0.829 | F 78% |
| 81 | 8.91 to 9.87 | 1.59 | 0.13 | 0.826 | F 79% |
| 82 | 8.96 to 10.02 | 1.56 | 0.19 | 0.824 | F 80% |
| 83 | 9.02 to 10.08 | 1.59 | 0.21 | 0.822 | F 82% |
| 84 | 9.13 to 10.22 | 1.53 | 0.28 | 0.819 | F 77% |
| 85 | 9.31 to 10.35 | 1.57 | 0.24 | 0.816 | F 80% |
| 86 | 9.53 to 10.38 | 1.42 | 0.28 | 0.812 | F 76% |
| 87 | 9.61 to 10.45 | 1.62 | 0.18 | 0.809 | F 77% |
| 88 | 9.79 to 10.62 | 1.45 | 0.31 | 0.805 | F 74% |
| 89 | 9.98 to 10.71 | 1.47 | 0.26 | 0.801 | F 78% |
| 90 | 10.10 to 10.85 | 1.43 | 0.34 | 0.794 | F 68% |
| 91 | 10.20 to 10.96 | 1.47 | 0.39 | 0.790 | F 69% |
| 92 | 10.38 to 11.08 | 1.51 | 0.39 | 0.786 | F 69% |
| 93 | 10.51 to 11.21 | 1.56 | 0.34 | 0.782 | F 67% |
| 94 | 10.63 to 11.27 | 1.63 | 0.34 | 0.779 | F 66% |
| 95 | 10.73 to 11.42 | 1.63 | 0.25 | 0.776 | F 69% |
| 96 | 10.80 to 11.66 | 1.61 | 0.23 | 0.772 | F 66% |
| 97 | 10.88 to 11.70 | 1.65 | 0.21 | 0.768 | F 66% |
| 98 | 11.02 to 11.86 | 1.56 | 0.23 | 0.764 | F 67% |
| 99 | 11.08 to 11.96 | 1.59 | 0.26 | 0.761 | F 66% |
| 100 | 11.23 to 12.01 | 1.49 | 0.22 | 0.758 | F 64% |
| 101 | 11.35 to 12.13 | 1.69 | 0.28 | 0.753 | F 65% |
| 102 | 11.59 to 12.17 | 1.81 | 0.14 | 0.747 | F 61% |
| 103 | 11.69 to 12.21 | 1.78 | 0.12 | 0.744 | F 62% |
| 104 | 11.80 to 12.26 | 1.71 | 0.16 | 0.740 | F 63% |
| 105 | 11.88 to 12.35 | 1.67 | 0.21 | 0.737 | F 62% |
| 106 | 11.93 to 12.42 | 1.67 | 0.18 | 0.735 | F 62% |
| 107 | 12.01 to 12.46 | 1.70 | 0.19 | 0.733 | F 62% |
| 108 | 12.15 to 12.56 | 1.68 | 0.21 | 0.730 | F 61% |
| 109 | 12.23 to 12.64 | 1.63 | 0.26 | 0.726 | F 61% |
| 110 | 12.32 to 12.71 | 1.66 | 0.16 | 0.723 | F 62% |
| 111 | 12.38 to 12.78 | 1.69 | 0.18 | 0.720 | F 60% |
| 112 | 12.52 to 12.86 | 1.71 | 0.22 | 0.716 | F 61% |
| 113 | 12.74 to 12.98 | 1.61 | 0.22 | 0.712 | F 62% |
| 114 | 12.82 to 13.08 | 1.86 | 0.33 | 0.708 | F 55% |
| 115 | 12.88 to 13.17 | 1.82 | 0.27 | 0.705 | F 60% |
| 116 | 12.95 to 13.23 | 1.72 | 0.29 | 0.702 | F 62% |
| 117 | 12.99 to 13.36 | 1.56 | 0.25 | 0.699 | F 60% |
| 118 | 13.03 to 13.56 | 1.52 | 0.31 | 0.694 | F 54% |
| 119 | 13.20 to 13.84 | 1.55 | 0.21 | 0.687 | F 53% |
| 120 | 13.34 to 13.89 | 1.51 | 0.20 | 0.682 | F 53% |
| 121 | 13.40 to 13.95 | 1.55 | 0.20 | 0.679 | F 54% |
| 122 | 13.52 to 14.01 | 1.55 | 0.18 | 0.676 | F 59% |
| 123 | 13.63 to 14.11 | 1.49 | 0.18 | 0.672 | F 59% |
| 124 | 13.71 to 14.26 | 1.48 | 0.22 | 0.669 | F 54% |
| 125 | 13.80 to 14.32 | 1.49 | 0.23 | 0.666 | F 55% |
| 126 | 13.92 to 14.52 | 1.45 | 0.20 | 0.662 | F 52% |
| 127 | 13.98 to 14.58 | 1.53 | 0.26 | 0.657 | F 54% |
| 128 | 14.17 to 14.70 | 1.40 | 0.15 | 0.652 | F 44% |
| 129 | 14.40 to 14.88 | 1.51 | 0.17 | 0.645 | F 51% |
| 130 | 14.73 to 15.10 | 1.48 | 0.27 | 0.637 | F 59% |
| 131 | 14.85 to 15.37 | 1.48 | 0.27 | 0.629 | F 60% |
| 132 | 14.95 to 15.55 | 1.52 | 0.19 | 0.623 | F 63% |
| 133 | 15.02 to 15.69 | 1.48 | 0.21 | 0.619 | F 55% |
| 134 | 15.07 to 15.80 | 1.46 | 0.19 | 0.616 | F 54% |
| 135 | 15.08 to 15.98 | 1.48 | 0.19 | 0.612 | F 58% |
| 136 | 15.17 to 16.06 | 1.44 | 0.21 | 0.608 | F 51% |
| 137 | 15.22 to 16.26 | 1.40 | 0.21 | 0.603 | F 49% |
| 138 | 15.31 to 16.38 | 1.41 | 0.16 | 0.597 | F 50% |
| 139 | 15.40 to 16.63 | 1.33 | 0.22 | 0.591 | F 42% |
| 140 | 15.48 to 16.84 | 1.25 | 0.12 | 0.586 | F 37% |
| 141 | 15.67 to 17.06 | 1.21 | 0.07 | 0.580 | O 41% |
| 142 | 15.97 to 17.21 | 1.18 | 0.08 | 0.574 | O 46% |
| 143 | 16.02 to 17.32 | 1.13 | 0.08 | 0.569 | O 48% |
| 144 | 16.12 to 17.51 | 1.11 | 0.05 | 0.562 | O 55% |
| 145 | 16.81 to 17.76 | 1.06 | 0.11 | 0.551 | O 59% |
| 146 | 17.09 to 17.92 | 1.10 | 0.11 | 0.541 | O 62% |
| 147 | 17.64 to 18.08 | 1.04 | 0.12 | 0.530 | O 60% |
| 148 | 17.77 to 18.47 | 0.96 | 0.11 | 0.521 | O 76% |
| 149 | 18.24 to 19.07 | 0.93 | 0.08 | 0.505 | O 82% |
| 150 | 18.58 to 19.40 | 0.93 | 0.11 | 0.493 | O 82% |

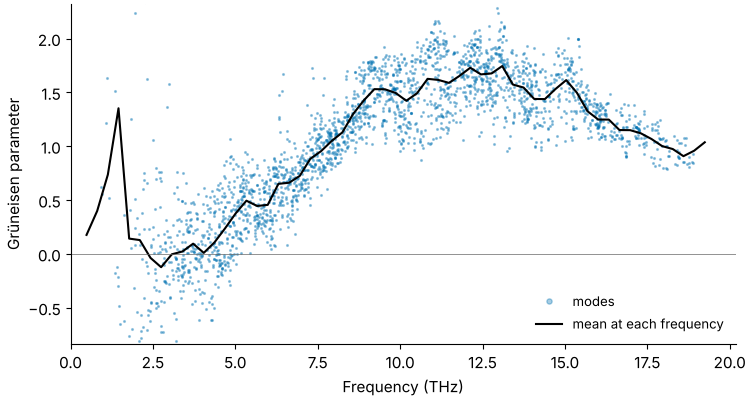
The volume Grüneisen parameters of 2,500 modes of S87 picked at random from the mesh, of which 13 lie outside the plot. A positive one softens as the crystal swells. Modes with a negative one hold 9.6% of the heat capacity at 300 K.

#### Expansion to first order

Warming at a fixed cell builds up a thermal pressure, positive in compression, whose slope with temperature is Σ c·γᵢ/V over the modes, where c is a mode's heat capacity. Letting the cell yield turns that into α = S·Σ c·γ/V. At 300 K, Cv = 2.4408 k per atom and V = 11.225 Å³ per atom, so Cv/V = 3.0023 MPa/K.

| Direction | γ, weighted by heat capacity | Thermal pressure's slope (MPa/K) | α (10⁻⁶/K) |
| --- | --- | --- | --- |
| xx | 1.141 | 3.427 | 12.23 |
| yy | 0.808 | 2.427 | 6.93 |
| zz | 0.904 | 2.714 | 8.52 |
| yz | −0.006 | −0.019 | −1.14 |
| xz | 0.000 | 0.000 | 0.00 |
| xy | 0.000 | 0.000 | 0.00 |

The first three add up to a volume coefficient of 27.7×10⁻⁶/K, and the shears are engineering strains. The tensor's principal values are 6.7, 8.7, 12.2×10⁻⁶/K. Zero-point motion alone swells the static cell by 1.00% in volume. The heat capacity at constant pressure adds T·V·α·C·α, which is 0.0200 k per atom at 300 K.

| T (K) | γ = αBV/Cv | α along a (10⁻⁶/K) | along b | along c | α volume | Volume over the static one (%) | Cp (J/(K mol of atoms)) |
| --- | --- | --- | --- | --- | --- | --- | --- |
| 30 | 0.164 | 0.17 | 0.24 | −0.24 | 0.18 | 0.999 | 0.739 |
| 40 | 0.171 | 0.25 | 0.41 | −0.28 | 0.39 | 0.999 | 1.536 |
| 50 | 0.224 | 0.35 | 0.71 | −0.22 | 0.83 | 1.000 | 2.522 |
| 75 | 0.398 | 0.89 | 1.98 | 0.28 | 3.14 | 1.004 | 5.341 |
| 100 | 0.553 | 1.86 | 3.71 | 1.12 | 6.69 | 1.017 | 8.195 |
| 125 | 0.668 | 3.04 | 5.49 | 2.12 | 10.65 | 1.038 | 10.807 |
| 150 | 0.748 | 4.20 | 7.09 | 3.12 | 14.42 | 1.070 | 13.069 |
| 200 | 0.844 | 6.16 | 9.54 | 4.83 | 20.53 | 1.158 | 16.532 |
| 250 | 0.894 | 7.56 | 11.16 | 6.06 | 24.78 | 1.272 | 18.871 |
| 300 | 0.923 | 8.52 | 12.23 | 6.93 | 27.67 | 1.403 | 20.460 |
| 350 | 0.941 | 9.19 | 12.95 | 7.53 | 29.67 | 1.547 | 21.571 |
| 400 | 0.953 | 9.66 | 13.46 | 7.97 | 31.09 | 1.699 | 22.372 |
| 450 | 0.961 | 10.01 | 13.82 | 8.29 | 32.13 | 1.857 | 22.970 |
| 500 | 0.967 | 10.28 | 14.10 | 8.53 | 32.90 | 2.020 | 23.429 |
| 600 | 0.974 | 10.63 | 14.46 | 8.86 | 33.95 | 2.355 | 24.086 |
| 700 | 0.979 | 10.85 | 14.69 | 9.06 | 34.61 | 2.698 | 24.534 |
| 800 | 0.982 | 11.00 | 14.85 | 9.20 | 35.05 | 3.046 | 24.866 |
| 900 | 0.984 | 11.11 | 14.95 | 9.30 | 35.36 | 3.398 | 25.127 |
| 1000 | 0.985 | 11.18 | 15.03 | 9.37 | 35.58 | 3.753 | 25.342 |

Under 30 K the mesh is too coarse for the few modes that count.

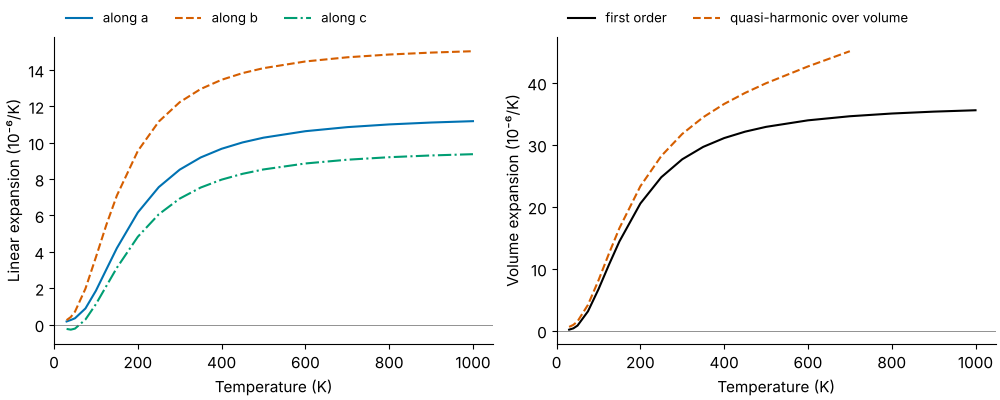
The coefficients of thermal expansion of S87, along the conventional cell's axes to first order (left) and of its volume (right). The quasi-harmonic curve ends where its least free energy leaves the volumes in the fit, or at 1,000 K.

#### The quasi-harmonic approximation over volume

At each of these volumes the cell's shape and the atoms were relaxed in the static potential, and the phonons were calculated again. Energies are in meV per atom, the static one being measured from the static minimum.

| Change (%) | Volume (Å³/atom) | Static energy | Static pressure (GPa) | Lowest mode (THz) | Mean (THz) | Phonons' free energy at 0 K | 300 K | 600 K | 900 K | In the fit |
| --- | --- | --- | --- | --- | --- | --- | --- | --- | --- | --- |
| −3.5 | 10.832 | 4.56 | 3.822 | 0.39i | 9.814 | 60.88 | 33.67 | −54.09 | −179.46 | yes |
| −2.0 | 11.000 | 1.45 | 2.106 | 0.38i | 9.640 | 59.80 | 32.23 | −56.45 | −182.86 | yes |
| −1.0 | 11.112 | 0.36 | 1.027 | 0.35i | 9.526 | 59.09 | 31.26 | −58.06 | −185.17 | yes |
| 0.0 | 11.225 | 0.00 | 0.000 | 0.38i | 9.412 | 58.39 | 30.28 | −59.70 | −187.54 | yes |
| 1.0 | 11.337 | 0.34 | −0.976 | 0.38i | 9.300 | 57.69 | 29.29 | −61.37 | −189.94 | yes |
| 2.0 | 11.449 | 1.36 | −1.901 | 0.46i | 9.189 | 57.00 | 28.28 | −63.07 | −192.42 | yes |
| 3.5 | 11.617 | 4.04 | −3.197 | 0.59i | 9.024 | 55.98 | 26.75 | −65.69 | −196.20 | yes |
| 5.0 | 11.786 | 1.42 | −4.760 | 0.35 | 8.852 | 54.92 | 25.55 | −67.59 | −198.92 | no |
| 7.0 | 12.010 | 9.12 | −6.213 | 0.36 | 8.642 | 53.61 | 23.54 | −71.09 | −204.01 | no |
| 9.5 | 12.291 | 21.42 | −7.788 | 0.34 | 8.394 | 52.07 | 21.06 | −75.45 | −210.38 | no |

Modes that are imaginary or under 0.1 THz are left out of the sums, and take their entropy with them. So the fit uses the longest run of volumes round the static one in which a real lowest mode keeps a third of its frequency, the share that is left out changes by under 0.05%, the cell relaxed, and the results lie on smooth curves.

The static energy is fitted by a third-order Birch–Murnaghan curve, which gives the calculated pressures within 0.01 GPa, and the phonons' free energy by a parabola, which misses it at 300 K by at most 0.004 meV per atom. Their sum F is least at the equilibrium volume. There B = V·∂²F/∂V², α = (∂s/∂V)/B with s the entropy, and Cp = Cv + T·V·B·α².

| T (K) | Volume (Å³/atom) | B (GPa) | α volume (10⁻⁶/K) | The same to first order | Cp (J/(K mol of atoms)) |
| --- | --- | --- | --- | --- | --- |
| 0 | 11.3387 | 96.8 | 0.0 | 0.0 | 0.000 |
| 50 | 11.3391 | 96.7 | 1.5 | 0.8 | 2.544 |
| 75 | 11.3399 | 96.5 | 4.2 | 3.1 | 5.409 |
| 100 | 11.3414 | 96.2 | 8.1 | 6.7 | 8.308 |
| 125 | 11.3444 | 95.9 | 12.5 | 10.7 | 10.952 |
| 150 | 11.3485 | 95.5 | 16.6 | 14.4 | 13.233 |
| 200 | 11.3599 | 94.5 | 23.3 | 20.5 | 16.706 |
| 250 | 11.3746 | 93.5 | 28.2 | 24.8 | 19.042 |
| 300 | 11.3919 | 92.3 | 31.8 | 27.7 | 20.628 |
| 350 | 11.4108 | 91.2 | 34.5 | 29.7 | 21.737 |
| 400 | 11.4310 | 90.0 | 36.6 | 31.1 | 22.543 |
| 450 | 11.4524 | 88.8 | 38.4 | 32.1 | 23.149 |
| 500 | 11.4750 | 87.6 | 39.9 | 32.9 | 23.621 |
| 600 | 11.5225 | 85.1 | 42.6 | 34.0 | 24.318 |
| 700 | 11.5732 | 82.6 | 45.1 | 34.6 | 24.827 |

By 800 K the least free energy has left the volumes in the fit, and no value is given.

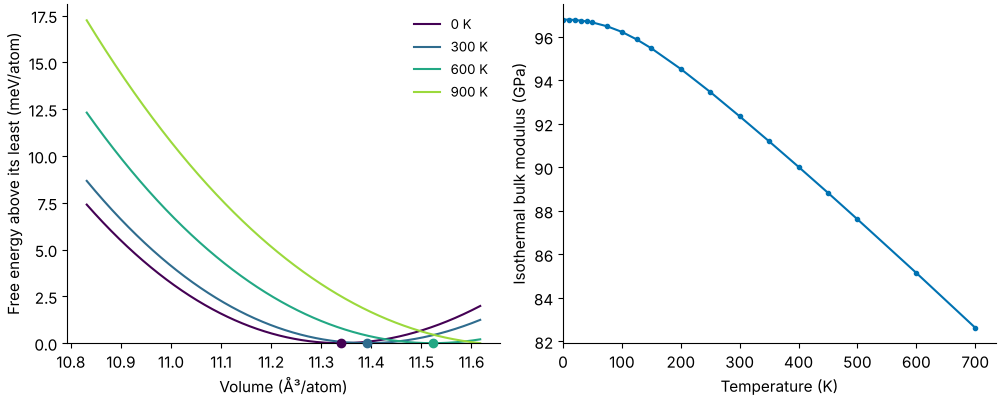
The fitted quasi-harmonic free energy of S87 against volume, each curve measured from its own lowest value, with a dot on each minimum that lies inside the range (left). The bulk modulus is the curvature at the minimum (right).

#### Error bars

The first-order calculation was repeated with a supercell of 1200 atoms, a mesh of 14×4×2 and strains of ±1.0%. Its lowest mode is 0.55 THz. At 300 K the two runs give the following.

| Run | α along a (10⁻⁶/K) | along b | along c | α volume | γ = αBV/Cv | Static B (GPa) | Cp (J/(K mol of atoms)) | Entropy (J/(K mol of atoms)) |
| --- | --- | --- | --- | --- | --- | --- | --- | --- |
| Main | 8.52 | 12.23 | 6.93 | 27.67 | 0.92 | 100.13 | 20.46 | 20.53 |
| Repeated | 8.60 | 12.27 | 6.81 | 27.68 | 0.92 | 100.11 | 20.46 | 20.53 |

The fit over volume was repeated without an outer volume.

| Fit | B (GPa) | α volume (10⁻⁶/K) |
| --- | --- | --- |
| All volumes | 92.34 | 31.76 |
| Without the smallest | 92.09 | 31.87 |
| Without the largest | 92.85 | 31.51 |

| Value | Source | Arithmetic | Change |
| --- | --- | --- | --- |
| Volume expansion, first order (10⁻⁶/K) | supercell, mesh and strain | 27.68 − 27.67 | 0.01 |
| Volume expansion, first order (10⁻⁶/K) | the two theories | 31.76 − 27.67 | 4.09 |
| Volume expansion, quasi-harmonic over volume (10⁻⁶/K) | the two theories | 27.67 − 31.76 | −4.09 |
| Volume expansion, quasi-harmonic over volume (10⁻⁶/K) | the fit's range | 31.51 − 31.76 | −0.25 |
| Grüneisen parameter, αBV/Cv | supercell, mesh and strain | 0.92 − 0.92 | 0.00 |
| Grüneisen parameter, αBV/Cv | the two theories | 4.09 × 0.0334, which is BV/Cv in 10⁶ K | 0.14 |
| Cp (J/(K mol of atoms)) | supercell, mesh and strain | 20.46 − 20.46 | 0.00 |
| Cp (J/(K mol of atoms)) | the expansion's bar | 2 × 4.09/27.67 × 0.17, which is Cp − Cv | 0.05 |
| Vibrational entropy (J/(K mol of atoms)) | supercell, mesh and strain | 20.53 − 20.53 | 0.00 |
| Static bulk modulus (GPa) | supercell, mesh and strain | 100.11 − 100.13 | −0.02 |
| Bulk modulus, quasi-harmonic over volume (GPa) | the fit's range | 92.85 − 92.34 | 0.51 |

A value's bar is the root of the sum of the squares of its changes, and at least one in the last place that is printed.

### The polymorph's values

| At 300 K | Value | Error bar | The bar covers |
| --- | --- | --- | --- |
| Volume expansion, first order (10⁻⁶/K) | 27.7 | ±4.1 | supercell, mesh and strain; the two theories |
| Volume expansion, quasi-harmonic over volume (10⁻⁶/K) | 31.8 | ±4.1 | the two theories; the fit's range |
| Grüneisen parameter, αBV/Cv | 0.92 | ±0.14 | supercell, mesh and strain; the two theories |
| Cp (J/(K mol of atoms)) | 20.46 | ±0.05 | supercell, mesh and strain; the expansion's bar |
| Vibrational entropy (J/(K mol of atoms)) | 20.53 | ±0.01 | supercell, mesh and strain |
| Static bulk modulus (GPa) | 100.1 | ±0.1 | supercell, mesh and strain |
| Bulk modulus, quasi-harmonic over volume (GPa) | 92.3 | ±0.5 | the fit's range |
| Cp (J/(g K)) | 0.751 | ±0.002 | supercell, mesh and strain; the expansion's bar |
| Debye temperature of the hot limit, from the mean square frequency (K) | 642 | not calculated | nothing |

The linear expansion of S87 at 300 K, to first order and in 10⁻⁶/K, is:

| Run | Along a | Along b | Along c | Least principal value | Middle | Greatest |
| --- | --- | --- | --- | --- | --- | --- |
| Main | 8.5 | 12.2 | 6.9 | 6.7 | 8.7 | 12.2 |
| Repeated with other settings | 8.6 | 12.3 | 6.8 | 6.7 | 8.7 | 12.3 |

As a test, six supercells were drawn from the harmonic phonons' own distribution of displacements, with zero-point motion. This is the rms force that the harmonic constants miss in them, as a share of the whole, at the first of 100, 300 and 600 K where it passes 40%. The test's supercell is smaller than the phonons', and has harmonic constants of its own. A large share need not shift an element's mean frequency much.

| T (K) | All atoms of S87 | O | F | Mg | Zn |
| --- | --- | --- | --- | --- | --- |
| 600 | 39% | 29% | 39% | 37% | 45% |

No bar covers anharmonicity beyond the quasi-harmonic level or the functional's error. With the force constants interpolated between the supercell's own wave vectors, S87 has imaginary modes down to 0.40i THz, which are left out of any sum that meets them. At q = (13/24, 1/24, −1/4) in the conventional cell's reciprocal axes, interpolation gives 0.40i THz, and a supercell that holds that wave vector gives 0.94 THz. So that mode is an artefact of the interpolation. False softness tends to overstate the atoms' thermal motion, and makes other values that hang on the lowest modes less sure. For Zn in S87 45% of the rms force isn't harmonic at 600 K, so that element's motion is rough from there. No separate long-range electric term is added to the phonons, so the splitting of longitudinal from transverse optical modes is missing at Γ and rough near it. Values above room temperature assume that the phase survives.

## Inelastic neutron scattering of polymorph S87

The phonons here are calculated in the learned interatomic potential that was used for the structure search.

A neutron that creates a phonon loses that phonon's energy, so the scattering at each momentum transfer Q maps the spectrum. For one mode of angular frequency ω and eigenvector e, the strength is |Σ b·exp(−Q·U·Q/2)·(Q·e)/√m|²·(n + 1)·ħ/(2ω). Σ runs over the primitive cell's N atoms, b is the natural element's coherent scattering length in pymatgen's table, U the atom's mean square displacement, m its mass and n the mode's occupation. The dynamical matrix is taken at Q with the atoms' positions in its phases, so e already holds the phase factor through which the atoms interfere. S(Q, E) is the sum of the strengths in an energy bin, averaged over the directions of Q, and divided by N and by the bin's width. Modes under 0.1 THz are left out.

### Polymorph S87

The phonons are the learned potential's, from a supercell of 2900 atoms. In each of 40 shells of Q, 0.25 1/Å thick, 100 vectors were drawn at random. The table gives S(Q, E) in thousandths of fm² per meV and atom, averaged over ranges of Q in 1/Å. Empty rows are skipped. Below the optical modes the scattering comes from few of the vectors, and is the least sure. Warming fills the low modes, but its thermal factor also weakens every one-phonon line, so the warm spectrum can lie under the cold one at high energies.

| Energy (meV) | 20 K, Q 0 to 2 | 20 K, Q 2 to 4 | 20 K, Q 4 to 6 | 20 K, Q 6 to 8 | 20 K, Q 8 to 10 | 300 K, Q 2 to 10 |
| --- | --- | --- | --- | --- | --- | --- |
| 0.0 to 2.1 | 0.1 | 4.4 | 12.3 | 5.1 | 18.1 | 83.3 |
| 2.1 to 4.2 | 0.2 | 4.5 | 10.6 | 13.6 | 22.1 | 70.0 |
| 4.2 to 6.3 | 0.2 | 5.3 | 12.5 | 23.4 | 39.6 | 70.9 |
| 6.3 to 8.3 | 0.4 | 9.8 | 24.7 | 42.7 | 60.2 | 95.5 |
| 8.3 to 10.4 | 0.7 | 12.7 | 28.5 | 63.2 | 73.7 | 104.3 |
| 10.4 to 12.5 | 0.9 | 18.1 | 39.9 | 86.8 | 103.0 | 123.7 |
| 12.5 to 14.6 | 1.0 | 19.5 | 44.9 | 87.5 | 114.4 | 117.4 |
| 14.6 to 16.7 | 1.2 | 22.0 | 52.3 | 103.8 | 124.7 | 120.8 |
| 16.7 to 18.8 | 1.7 | 28.4 | 66.5 | 137.7 | 170.3 | 146.5 |
| 18.8 to 20.9 | 1.8 | 25.7 | 64.1 | 125.7 | 157.1 | 126.1 |
| 20.9 to 23.0 | 1.6 | 20.7 | 49.3 | 98.5 | 131.7 | 93.3 |
| 23.0 to 25.0 | 1.8 | 24.2 | 60.2 | 115.1 | 164.5 | 105.4 |
| 25.0 to 27.1 | 2.0 | 19.1 | 46.1 | 89.0 | 119.9 | 76.1 |
| 27.1 to 29.2 | 1.8 | 17.2 | 38.9 | 82.4 | 103.2 | 66.0 |
| 29.2 to 31.3 | 1.8 | 16.6 | 39.0 | 79.2 | 103.2 | 63.3 |
| 31.3 to 33.4 | 1.9 | 15.4 | 37.5 | 75.4 | 95.3 | 57.9 |
| 33.4 to 35.5 | 1.4 | 12.9 | 30.4 | 59.5 | 79.9 | 46.1 |
| 35.5 to 37.6 | 1.3 | 14.8 | 36.7 | 64.3 | 97.8 | 53.1 |
| 37.6 to 39.6 | 1.3 | 13.0 | 31.6 | 58.4 | 85.7 | 46.1 |
| 39.6 to 41.7 | 1.7 | 11.6 | 30.5 | 53.0 | 76.6 | 40.9 |
| 41.7 to 43.8 | 1.6 | 8.6 | 22.1 | 41.5 | 60.8 | 31.1 |
| 43.8 to 45.9 | 1.8 | 9.2 | 26.6 | 45.5 | 67.5 | 34.4 |
| 45.9 to 48.0 | 1.8 | 8.5 | 22.1 | 41.3 | 61.3 | 30.1 |
| 48.0 to 50.1 | 1.3 | 8.2 | 22.5 | 38.0 | 62.9 | 29.6 |
| 50.1 to 52.2 | 1.6 | 10.3 | 28.7 | 46.4 | 78.2 | 36.4 |
| 52.2 to 54.3 | 1.3 | 9.4 | 23.7 | 37.8 | 70.4 | 30.7 |
| 54.3 to 56.3 | 1.2 | 6.4 | 17.3 | 28.6 | 47.8 | 21.8 |
| 56.3 to 58.4 | 1.8 | 8.0 | 24.0 | 37.1 | 63.5 | 28.7 |
| 58.4 to 60.5 | 1.3 | 5.2 | 15.7 | 24.4 | 43.0 | 19.0 |
| 60.5 to 62.6 | 1.4 | 4.3 | 14.0 | 21.3 | 36.3 | 16.2 |
| 62.6 to 64.7 | 1.7 | 5.5 | 17.5 | 26.9 | 47.1 | 20.5 |
| 64.7 to 66.8 | 1.5 | 5.8 | 16.7 | 26.5 | 49.4 | 20.6 |
| 66.8 to 68.9 | 0.8 | 3.2 | 8.1 | 13.8 | 24.9 | 10.4 |
| 68.9 to 71.0 | 0.8 | 3.3 | 8.6 | 14.9 | 22.8 | 10.4 |
| 71.0 to 73.0 | 0.6 | 3.0 | 8.1 | 12.5 | 23.1 | 9.6 |
| 73.0 to 75.1 | 0.6 | 2.9 | 8.0 | 13.1 | 21.4 | 9.2 |
| 75.1 to 77.2 | 0.5 | 2.0 | 5.0 | 8.7 | 15.1 | 6.3 |
| 77.2 to 79.3 | 0.3 | 1.4 | 3.4 | 6.1 | 8.7 | 4.0 |
| 79.3 to 81.4 | 0.0 | 0.0 | 0.1 | 0.2 | 0.6 | 0.2 |
| 81.4 to 83.5 | 0.0 | 0.0 | 0.0 | 0.0 | 0.0 | 0.0 |

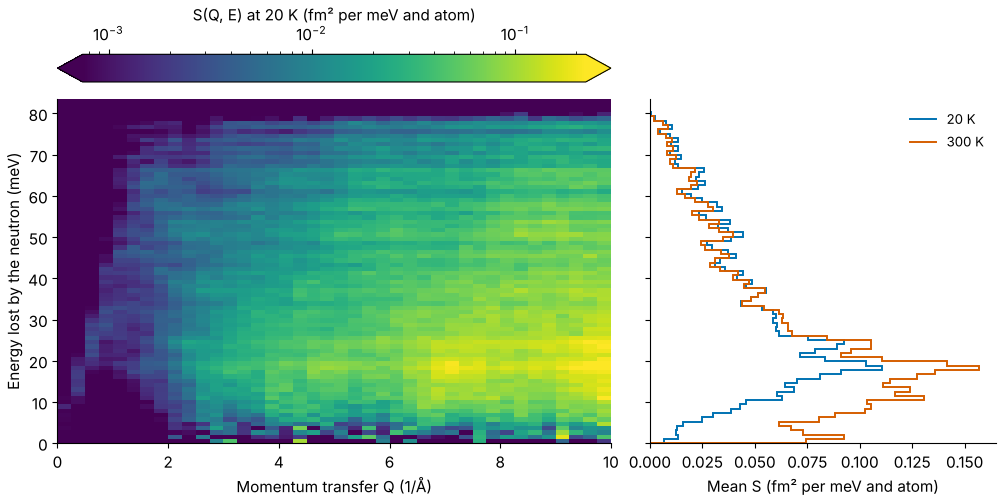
The coherent one-phonon scattering by a powder of S87 at 20 K (left, on a logarithmic scale), and its mean over Q from 2 to 10 1/Å at two temperatures (right). The speckle comes from sampling 100 vectors in each shell of Q.

These are the peaks of the mean spectrum at 20 K. A peak is a bin, 1.04 meV wide, that stands over three combined standard errors above the dip between it and any higher one. The search starts after the first bin that lies wholly above 0.1 THz, and at most the ten highest are listed.

| Energy (meV) | THz | S (fm² per meV and atom) | Standard error of S over ten batches of directions |
| --- | --- | --- | --- |
| 18.3 | 4.42 | 0.1104 | ±0.0026 |
| 24.5 | 5.93 | 0.0927 | ±0.0027 |
| 37.0 | 8.96 | 0.0552 | ±0.0016 |
| 45.4 | 10.97 | 0.0409 | ±0.0013 |
| 50.6 | 12.24 | 0.0444 | ±0.0011 |
| 53.7 | 12.99 | 0.0380 | ±0.0010 |
| 56.9 | 13.75 | 0.0344 | ±0.0004 |
| 63.1 | 15.26 | 0.0264 | ±0.0006 |
| 66.3 | 16.02 | 0.0259 | ±0.0004 |
| 69.4 | 16.78 | 0.0150 | ±0.0004 |

### Limits

As a test, six supercells were drawn from the harmonic phonons' own distribution of displacements, with zero-point motion. This is the rms force that the harmonic constants miss in them, as a share of the whole, at the first of 100, 300 and 600 K where it passes 40%. The test's supercell is smaller than the phonons', and has harmonic constants of its own. A large share need not shift an element's mean frequency much.

| T (K) | All atoms of S87 | O | F | Mg | Zn |
| --- | --- | --- | --- | --- | --- |
| 600 | 39% | 29% | 39% | 37% | 45% |

The bars cover the sampling alone. Incoherent scattering, absorption, scattering by several phonons and the modes' widths are left out, as is which Q and E an instrument can reach. With the force constants interpolated between the supercell's own wave vectors, S87 has imaginary modes down to 0.40i THz, which are left out of any sum that meets them. At q = (13/24, 1/24, −1/4) in the conventional cell's reciprocal axes, interpolation gives 0.40i THz, and a supercell that holds that wave vector gives 0.94 THz. So that mode is an artefact of the interpolation. False softness tends to overstate the atoms' thermal motion, and makes other values that hang on the lowest modes less sure. For Zn in S87 45% of the rms force isn't harmonic at 600 K, so that element's motion is rough from there. No separate long-range electric term is added to the phonons, so the splitting of longitudinal from transverse optical modes is missing at Γ and rough near it.

## Powder patterns and thermal motion of polymorph S87

DFT here is VASP in r²SCAN+rVV10.

The phonons here are calculated in the learned interatomic potential that was used for the structure search.

A powder pattern is how a laboratory would recognise the phase. The lines' places follow from the cell by Bragg's law, λ = 2d sin θ, and their strengths from the structure factor F = Σ f·exp(−2π² g·U·g)·exp(2πi g·r), summed over the atoms. Here g is the reciprocal vector of length 1/d, r an atom's place, U its tensor of mean square displacements, and f its scattering strength. For X-rays f starts at the atomic number and falls with sin θ/λ, and for neutrons it's a fixed length, which doesn't grow with the atomic number. Both come from standard tables for neutral, natural atoms. The wavelength is set to λ = 1.5406 Å (copper Kα₁) throughout.

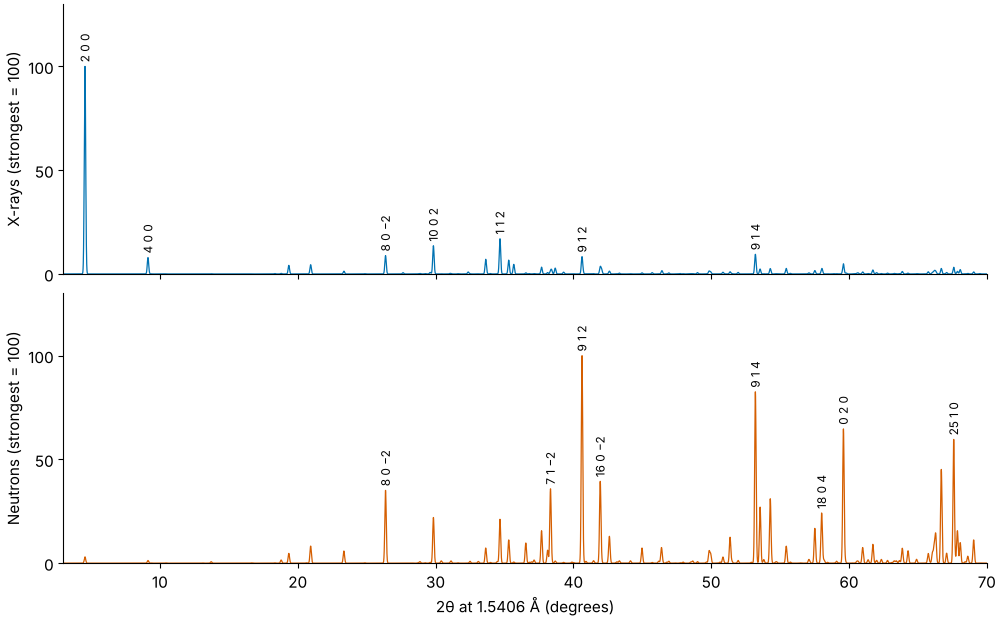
The calculated powder pattern of S87, for X-rays (top) and neutrons (bottom). Lines are given a full width of 0.12°, and some strong peaks are labelled, in the conventional cell of S87, by the reflection that adds the most at their top.

### Polymorph S87

DFT's static cell, in Cm, has a = 38.518, b = 3.083 and c = 9.397 Å, with α = 90.0°, β = 90.0° and γ = 90.0°. The thermal strain comes from the learned potential's phonons in twelve strained cells. To first order it is the elastic compliance times Σ E·γ/V, where E is a mode's energy with its zero-point part, γ its Grüneisen tensor and V the volume. At 300 K that gives 0.45%, 0.57% and 0.39% along a, b and c. The cell then has a = 38.691, b = 3.100 and c = 9.433 Å, with α = 90.0°, β = 90.0° and γ = 90.0°, which is 1.4% larger in volume. The fractional coordinates are left as DFT's.

#### Thermal motion

An atom of mass m has U = Σ E·e·e*/(m·ω²), averaged over the mesh's wave vectors and summed over the branches, where E is a mode's energy with its zero-point part and e the atom's part of its eigenvector. These come from the learned potential's harmonic phonons, on a mesh of 18×6×2. A finite mesh misses a little of the longest waves' motion. At 300 K the distinct sites have the following, in Å², with B = 8π²U for the mean.

| Element and Wyckoff letter | x | y | z | Least U | Middle | Greatest | Mean U | B |
| --- | --- | --- | --- | --- | --- | --- | --- | --- |
| O a | 0.2568 | 0.5000 | 0.5448 | 0.0066 | 0.0070 | 0.0077 | 0.0071 | 0.56 |
| O a | 0.3045 | 0.9998 | 0.7811 | 0.0065 | 0.0065 | 0.0078 | 0.0070 | 0.55 |
| O a | 0.2558 | 0.4981 | 0.0220 | 0.0068 | 0.0076 | 0.0082 | 0.0075 | 0.59 |
| O a | 0.3000 | 0.9994 | 0.2855 | 0.0060 | 0.0067 | 0.0076 | 0.0068 | 0.53 |
| F a | 0.2252 | 0.0008 | 0.7716 | 0.0078 | 0.0102 | 0.0137 | 0.0106 | 0.83 |
| F a | 0.3311 | 0.5007 | 0.5068 | 0.0067 | 0.0090 | 0.0132 | 0.0097 | 0.76 |
| F a | 0.3869 | 0.0007 | 0.5244 | 0.0065 | 0.0072 | 0.0136 | 0.0091 | 0.72 |
| F a | 0.5020 | 0.0008 | 0.5317 | 0.0060 | 0.0071 | 0.0130 | 0.0087 | 0.69 |
| F a | 0.0475 | 0.5008 | 0.7277 | 0.0061 | 0.0071 | 0.0128 | 0.0087 | 0.68 |
| F a | 0.1199 | 0.5008 | 0.5266 | 0.0065 | 0.0078 | 0.0146 | 0.0096 | 0.76 |
| F a | 0.3709 | 0.5004 | 0.7753 | 0.0063 | 0.0081 | 0.0151 | 0.0099 | 0.78 |
| F a | 0.4441 | 0.5008 | 0.9798 | 0.0058 | 0.0071 | 0.0132 | 0.0087 | 0.69 |
| F a | 0.0605 | 0.0008 | 0.9783 | 0.0060 | 0.0073 | 0.0132 | 0.0088 | 0.70 |
| F a | 0.1871 | 0.0009 | 0.5272 | 0.0086 | 0.0090 | 0.0096 | 0.0091 | 0.72 |
| F a | 0.1637 | 0.5009 | 0.7298 | 0.0075 | 0.0075 | 0.0098 | 0.0083 | 0.66 |
| F a | 0.4304 | 0.0007 | 0.7288 | 0.0063 | 0.0075 | 0.0129 | 0.0089 | 0.71 |
| F a | 0.4893 | 0.5007 | 0.7818 | 0.0058 | 0.0072 | 0.0132 | 0.0087 | 0.69 |
| F a | 0.1053 | 0.0007 | 0.7790 | 0.0062 | 0.0071 | 0.0135 | 0.0090 | 0.71 |
| F a | 0.2337 | 0.5017 | 0.2910 | 0.0080 | 0.0157 | 0.0358 | 0.0198 | 1.57 |
| F a | 0.3292 | 0.5005 | 0.0140 | 0.0072 | 0.0096 | 0.0126 | 0.0098 | 0.77 |
| F a | 0.3873 | 0.0006 | 0.0289 | 0.0062 | 0.0072 | 0.0132 | 0.0089 | 0.70 |
| F a | 0.5020 | 0.0008 | 0.0313 | 0.0061 | 0.0071 | 0.0129 | 0.0087 | 0.69 |
| F a | 0.0479 | 0.5008 | 0.2277 | 0.0062 | 0.0072 | 0.0128 | 0.0087 | 0.69 |
| F a | 0.1192 | 0.5006 | 0.0271 | 0.0065 | 0.0079 | 0.0146 | 0.0096 | 0.76 |
| F a | 0.3701 | 0.5007 | 0.2710 | 0.0061 | 0.0080 | 0.0149 | 0.0097 | 0.76 |
| F a | 0.4443 | 0.5007 | 0.4793 | 0.0058 | 0.0071 | 0.0131 | 0.0087 | 0.69 |
| F a | 0.0604 | 0.0008 | 0.4798 | 0.0059 | 0.0072 | 0.0133 | 0.0088 | 0.69 |
| F a | 0.1851 | 0.0004 | 0.0209 | 0.0080 | 0.0083 | 0.0113 | 0.0092 | 0.73 |
| F a | 0.1645 | 0.5005 | 0.2216 | 0.0080 | 0.0084 | 0.0094 | 0.0086 | 0.68 |
| F a | 0.4307 | 0.0007 | 0.2308 | 0.0061 | 0.0074 | 0.0132 | 0.0089 | 0.70 |
| F a | 0.4896 | 0.5007 | 0.2818 | 0.0059 | 0.0073 | 0.0132 | 0.0088 | 0.69 |
| F a | 0.1054 | 0.0007 | 0.2819 | 0.0061 | 0.0073 | 0.0136 | 0.0090 | 0.71 |
| Mg a | 0.4661 | 0.0007 | 0.8797 | 0.0053 | 0.0064 | 0.0072 | 0.0063 | 0.50 |
| Mg a | 0.0830 | 0.5007 | 0.8781 | 0.0053 | 0.0064 | 0.0077 | 0.0065 | 0.51 |
| Mg a | 0.4077 | 0.5007 | 0.6269 | 0.0054 | 0.0062 | 0.0078 | 0.0065 | 0.51 |
| Mg a | 0.0245 | 0.0008 | 0.6303 | 0.0052 | 0.0060 | 0.0075 | 0.0062 | 0.49 |
| Mg a | 0.1415 | 0.0009 | 0.6314 | 0.0056 | 0.0061 | 0.0095 | 0.0071 | 0.56 |
| Mg a | 0.4665 | 0.0007 | 0.3808 | 0.0053 | 0.0062 | 0.0073 | 0.0063 | 0.50 |
| Mg a | 0.0829 | 0.5008 | 0.3815 | 0.0053 | 0.0065 | 0.0075 | 0.0064 | 0.51 |
| Mg a | 0.4084 | 0.5006 | 0.1305 | 0.0054 | 0.0061 | 0.0077 | 0.0064 | 0.50 |
| Mg a | 0.0247 | 0.0008 | 0.1294 | 0.0053 | 0.0061 | 0.0075 | 0.0063 | 0.50 |
| Mg a | 0.1400 | 0.0006 | 0.1323 | 0.0058 | 0.0060 | 0.0095 | 0.0071 | 0.56 |
| Zn a | 0.3487 | 0.0006 | 0.8874 | 0.0061 | 0.0063 | 0.0085 | 0.0070 | 0.55 |
| Zn a | 0.2650 | 0.9977 | 0.9049 | 0.0071 | 0.0078 | 0.0097 | 0.0082 | 0.65 |
| Zn a | 0.2114 | 0.5010 | 0.6359 | 0.0057 | 0.0065 | 0.0112 | 0.0078 | 0.62 |
| Zn a | 0.2974 | 0.4997 | 0.6627 | 0.0065 | 0.0069 | 0.0090 | 0.0075 | 0.59 |
| Zn a | 0.3470 | 0.0008 | 0.3781 | 0.0058 | 0.0067 | 0.0081 | 0.0069 | 0.54 |
| Zn a | 0.2591 | 0.0001 | 0.4149 | 0.0064 | 0.0070 | 0.0119 | 0.0084 | 0.66 |
| Zn a | 0.2100 | 0.5006 | 0.1069 | 0.0057 | 0.0080 | 0.0112 | 0.0083 | 0.66 |
| Zn a | 0.2928 | 0.4992 | 0.1676 | 0.0063 | 0.0066 | 0.0103 | 0.0077 | 0.61 |

| T (K) | Mean U of O | Mean U of F | Mean U of Mg | Mean U of Zn |
| --- | --- | --- | --- | --- |
| 0 | 0.0027 | 0.0036 | 0.0025 | 0.0018 |
| 100 | 0.0036 | 0.0046 | 0.0032 | 0.0031 |
| 200 | 0.0053 | 0.0068 | 0.0047 | 0.0053 |
| 300 | 0.0071 | 0.0095 | 0.0065 | 0.0077 |
| 400 | 0.0090 | 0.0122 | 0.0084 | 0.0102 |
| 600 | 0.0130 | 0.0179 | 0.0122 | 0.0152 |
| 900 | 0.0192 | 0.0266 | 0.0181 | 0.0226 |

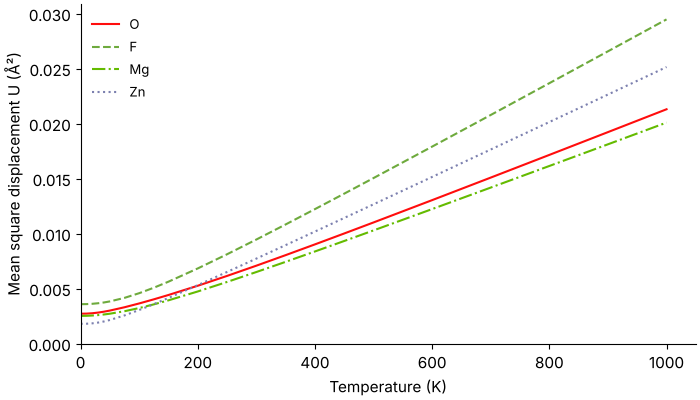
The harmonic mean square displacement along one direction in S87, averaged over directions and over each element's atoms. What remains at 0 K is zero-point motion.

#### The strongest X-ray line, worked through

For 2 0 0, d = 19.3457 Å, so 2θ = 4.56° and sin θ/λ = 0.0258 per Å. Each element's sum is over its atoms in the calculated cell of 50, and holds their phases and thermal factors.

| Element | f (electrons) | Sum, real part | Imaginary part |
| --- | --- | --- | --- |
| O | 7.94 | −3.755 | −0.765 |
| F | 8.95 | 5.544 | 0.537 |
| Mg | 11.85 | 5.353 | 0.765 |
| Zn | 29.83 | −6.389 | −1.266 |

Adding f times each sum gives |F| = 111.4 electrons. The line's strength is |F|² times the number of equivalent reflections, 2, times the Lorentz and polarisation factor (1 + cos²2θ)/(sin²θ·cos θ) = 1258.5. Neutrons have the same form without the factor 1 + cos²2θ.

#### Lines

From 2θ = 3.1° to 70°, 122 distinct reflections reach 1% of the strongest for X-rays or for neutrons. Reflections that overlap are listed apart.

| h k l | d (Å) | 2θ (°) | Equivalents | X-ray F (electrons) | X-ray strength (strongest = 100) | Neutron F (fm) | Neutron strength (strongest = 100) |
| --- | --- | --- | --- | --- | --- | --- | --- |
| 2 0 0 | 19.3457 | 4.56 | 2 | 111.4 | 100.0 | 4.9 | 4.7 |
| 4 0 0 | 9.6728 | 9.14 | 2 | 62.8 | 7.9 | 6.4 | 2.0 |
| 6 0 0 | 6.4486 | 13.72 | 2 | 10.5 | 0.1 | 7.0 | 1.1 |
| 0 0 2 | 4.7166 | 18.80 | 2 | 24.3 | 0.3 | 14.2 | 2.3 |
| 2 0 −2 | 4.5828 | 19.35 | 2 | 66.6 | 1.9 | 16.9 | 3.2 |
| 2 0 2 | 4.5819 | 19.36 | 2 | 71.6 | 2.2 | 19.3 | 4.1 |
| 4 0 −2 | 4.2401 | 20.93 | 2 | 74.2 | 2.0 | 23.6 | 5.3 |
| 4 0 2 | 4.2388 | 20.94 | 2 | 81.2 | 2.4 | 28.1 | 7.5 |
| 6 0 −2 | 3.8077 | 23.34 | 2 | 13.1 | 0.1 | 15.6 | 1.9 |
| 6 0 2 | 3.8062 | 23.35 | 2 | 66.0 | 1.3 | 30.6 | 7.2 |
| 8 0 −2 | 3.3774 | 26.37 | 2 | 152.7 | 5.3 | 74.1 | 33.4 |
| 8 0 2 | 3.3760 | 26.38 | 2 | 125.4 | 3.6 | 59.3 | 21.3 |
| 1 1 0 | 3.0902 | 28.87 | 4 | 24.8 | 0.2 | 10.4 | 1.1 |
| 10 0 −2 | 2.9920 | 29.84 | 2 | 181.2 | 5.8 | 50.4 | 12.2 |
| 10 0 2 | 2.9908 | 29.85 | 2 | 211.7 | 7.8 | 67.5 | 21.9 |
| 7 1 0 | 2.7039 | 33.10 | 4 | 14.2 | 0.1 | 12.7 | 1.3 |
| 12 0 −2 | 2.6623 | 33.64 | 2 | 170.5 | 3.9 | 43.7 | 7.3 |
| 12 0 2 | 2.6613 | 33.65 | 2 | 153.2 | 3.2 | 32.4 | 4.0 |
| 1 1 −2 | 2.5851 | 34.67 | 4 | 177.7 | 8.0 | 47.3 | 16.3 |
| 1 1 2 | 2.5846 | 34.68 | 4 | 188.7 | 9.0 | 47.8 | 16.6 |
| 3 1 −2 | 2.5402 | 35.31 | 4 | 114.7 | 3.2 | 27.7 | 5.4 |
| 3 1 2 | 2.5396 | 35.31 | 4 | 119.8 | 3.5 | 41.3 | 12.0 |
| 9 1 0 | 2.5146 | 35.68 | 4 | 139.6 | 4.6 | 11.1 | 0.9 |
| 5 1 −2 | 2.4570 | 36.54 | 4 | 25.8 | 0.2 | 23.9 | 3.8 |
| 5 1 2 | 2.4563 | 36.55 | 4 | 41.7 | 0.4 | 41.5 | 11.3 |
| 16 0 0 | 2.4182 | 37.15 | 2 | 39.3 | 0.2 | 27.0 | 2.3 |
| 14 0 −2 | 2.3849 | 37.69 | 2 | 141.9 | 2.1 | 72.3 | 16.3 |
| 14 0 2 | 2.3841 | 37.70 | 2 | 105.6 | 1.2 | 51.0 | 8.1 |
| 0 0 4 | 2.3583 | 38.13 | 2 | 80.1 | 0.7 | 56.3 | 9.7 |
| 7 1 −2 | 2.3461 | 38.33 | 4 | 54.4 | 0.6 | 68.7 | 28.5 |
| 7 1 2 | 2.3455 | 38.35 | 4 | 60.5 | 0.7 | 66.9 | 27.0 |
| 2 0 −4 | 2.3411 | 38.42 | 2 | 102.6 | 1.1 | 12.2 | 0.4 |
| 11 1 0 | 2.3258 | 38.68 | 4 | 118.9 | 2.8 | 16.3 | 1.6 |
| 9 1 −2 | 2.2192 | 40.62 | 4 | 144.5 | 3.7 | 112.1 | 68.5 |
| 9 1 2 | 2.2186 | 40.63 | 4 | 158.1 | 4.5 | 126.7 | 87.4 |
| 3 1 3 | 2.1757 | 41.47 | 4 | 24.4 | 0.1 | 14.3 | 1.1 |
| 16 0 −2 | 2.1522 | 41.94 | 2 | 147.8 | 1.8 | 113.6 | 33.2 |
| 16 0 2 | 2.1515 | 41.96 | 2 | 135.3 | 1.5 | 104.0 | 27.8 |
| 13 1 0 | 2.1470 | 42.05 | 4 | 112.8 | 2.1 | 13.7 | 1.0 |
| 5 1 3 | 2.1226 | 42.56 | 4 | 26.4 | 0.1 | 14.5 | 1.1 |
| 8 0 −4 | 2.1200 | 42.61 | 2 | 81.7 | 0.5 | 65.8 | 10.8 |
| 8 0 4 | 2.1194 | 42.62 | 2 | 97.8 | 0.8 | 58.4 | 8.5 |
| 11 1 −2 | 2.0863 | 43.34 | 4 | 41.4 | 0.3 | 18.3 | 1.6 |
| 7 1 3 | 2.0498 | 44.15 | 4 | 25.0 | 0.1 | 16.2 | 1.2 |
| 10 0 −4 | 2.0141 | 44.97 | 2 | 68.3 | 0.3 | 52.4 | 6.3 |
| 10 0 4 | 2.0134 | 44.99 | 2 | 53.7 | 0.2 | 47.7 | 5.2 |
| 9 1 3 | 1.9635 | 46.20 | 4 | 25.2 | 0.1 | 15.8 | 1.1 |
| 18 0 −2 | 1.9563 | 46.38 | 2 | 23.2 | 0.0 | 45.9 | 4.6 |
| 18 0 2 | 1.9557 | 46.39 | 2 | 39.2 | 0.1 | 45.2 | 4.4 |
| 13 1 −2 | 1.9544 | 46.42 | 4 | 85.5 | 1.0 | 26.1 | 2.9 |
| 20 0 0 | 1.9346 | 46.93 | 2 | 88.9 | 0.5 | 26.0 | 1.4 |
| 11 1 3 | 1.8695 | 48.66 | 4 | 34.9 | 0.1 | 17.6 | 1.2 |
| 3 1 4 | 1.8572 | 49.01 | 4 | 59.0 | 0.4 | 16.5 | 1.1 |
| 15 1 −2 | 1.8282 | 49.84 | 4 | 83.7 | 0.8 | 33.6 | 4.3 |
| 15 1 2 | 1.8276 | 49.86 | 4 | 71.5 | 0.6 | 34.6 | 4.6 |
| 5 1 −4 | 1.8243 | 49.95 | 4 | 66.2 | 0.5 | 21.9 | 1.8 |
| 5 1 4 | 1.8238 | 49.97 | 4 | 67.5 | 0.5 | 35.9 | 4.9 |
| 14 0 −4 | 1.7943 | 50.85 | 2 | 97.3 | 0.5 | 40.4 | 3.0 |
| 14 0 4 | 1.7936 | 50.87 | 2 | 78.1 | 0.3 | 29.7 | 1.6 |
| 7 1 −4 | 1.7776 | 51.36 | 4 | 71.6 | 0.5 | 50.3 | 9.2 |
| 7 1 4 | 1.7770 | 51.38 | 4 | 70.5 | 0.5 | 53.3 | 10.3 |
| 22 0 0 | 1.7587 | 51.95 | 2 | 118.9 | 0.7 | 33.0 | 1.9 |
| 9 1 −4 | 1.7205 | 53.20 | 4 | 209.2 | 4.2 | 129.5 | 57.6 |
| 9 1 4 | 1.7199 | 53.22 | 4 | 236.1 | 5.4 | 145.9 | 73.1 |
| 17 1 −2 | 1.7101 | 53.54 | 4 | 127.5 | 1.6 | 85.1 | 24.6 |
| 17 1 2 | 1.7096 | 53.56 | 4 | 93.6 | 0.8 | 72.3 | 17.8 |
| 19 1 0 | 1.7021 | 53.82 | 4 | 30.4 | 0.1 | 28.2 | 2.7 |
| 16 0 −4 | 1.6887 | 54.28 | 2 | 181.3 | 1.5 | 129.1 | 27.7 |
| 16 0 4 | 1.6880 | 54.30 | 2 | 156.4 | 1.1 | 114.0 | 21.6 |
| 11 1 −4 | 1.6563 | 55.43 | 4 | 109.8 | 1.1 | 34.5 | 3.8 |
| 11 1 4 | 1.6556 | 55.45 | 4 | 137.4 | 1.7 | 53.2 | 9.1 |
| 24 0 0 | 1.6121 | 57.09 | 2 | 110.0 | 0.5 | 41.1 | 2.6 |
| 19 1 −2 | 1.6012 | 57.51 | 4 | 83.9 | 0.6 | 63.0 | 12.0 |
| 19 1 2 | 1.6008 | 57.53 | 4 | 114.1 | 1.1 | 67.9 | 14.0 |
| 18 0 −4 | 1.5889 | 58.00 | 2 | 115.6 | 0.5 | 103.2 | 16.0 |
| 18 0 4 | 1.5883 | 58.02 | 2 | 120.9 | 0.6 | 101.5 | 15.4 |
| 13 1 −4 | 1.5879 | 58.04 | 4 | 110.4 | 1.0 | 42.4 | 5.4 |
| 13 1 4 | 1.5873 | 58.06 | 4 | 98.5 | 0.8 | 30.9 | 2.9 |
| 21 1 0 | 1.5839 | 58.20 | 4 | 8.3 | 0.0 | 26.5 | 2.1 |
| 21 1 1 | 1.5619 | 59.10 | 4 | 37.5 | 0.1 | 19.5 | 1.1 |
| 0 2 0 | 1.5501 | 59.60 | 2 | 357.3 | 4.8 | 263.9 | 100.0 |
| 7 1 −5 | 1.5475 | 59.71 | 4 | 40.1 | 0.1 | 19.9 | 1.1 |
| 15 1 −4 | 1.5180 | 60.99 | 4 | 97.4 | 0.7 | 58.7 | 9.6 |
| 15 1 4 | 1.5174 | 61.01 | 4 | 66.7 | 0.3 | 29.0 | 2.3 |
| 9 1 −5 | 1.5094 | 61.37 | 4 | 43.3 | 0.1 | 25.0 | 1.7 |
| 21 1 −2 | 1.5017 | 61.72 | 4 | 111.4 | 0.9 | 50.5 | 7.0 |
| 21 1 2 | 1.5013 | 61.74 | 4 | 124.2 | 1.1 | 51.8 | 7.3 |
| 26 0 0 | 1.4881 | 62.35 | 2 | 69.8 | 0.2 | 44.0 | 2.6 |
| 23 1 0 | 1.4786 | 62.79 | 4 | 76.3 | 0.4 | 27.7 | 2.0 |
| 11 1 −5 | 1.4655 | 63.42 | 4 | 38.3 | 0.1 | 22.3 | 1.3 |
| 23 1 1 | 1.4607 | 63.65 | 4 | 46.7 | 0.1 | 25.5 | 1.7 |
| 10 0 −6 | 1.4567 | 63.85 | 2 | 92.4 | 0.3 | 50.2 | 3.3 |
| 10 0 6 | 1.4563 | 63.87 | 2 | 141.3 | 0.6 | 64.0 | 5.3 |
| 4 2 −2 | 1.4559 | 63.89 | 4 | 48.3 | 0.2 | 21.6 | 1.2 |
| 4 2 2 | 1.4557 | 63.90 | 4 | 52.4 | 0.2 | 27.6 | 2.0 |
| 17 1 −4 | 1.4484 | 64.26 | 4 | 56.9 | 0.2 | 22.9 | 1.4 |
| 17 1 4 | 1.4478 | 64.29 | 4 | 56.1 | 0.2 | 56.1 | 8.1 |
| 6 2 2 | 1.4355 | 64.90 | 4 | 42.5 | 0.1 | 30.4 | 2.3 |
| 26 0 −2 | 1.4193 | 65.74 | 2 | 125.8 | 0.5 | 47.9 | 2.9 |
| 26 0 2 | 1.4190 | 65.75 | 2 | 133.7 | 0.5 | 58.1 | 4.2 |
| 12 0 −6 | 1.4134 | 66.05 | 2 | 110.1 | 0.4 | 57.7 | 4.1 |
| 12 0 6 | 1.4129 | 66.07 | 2 | 110.2 | 0.4 | 54.2 | 3.6 |
| 23 1 −2 | 1.4111 | 66.17 | 4 | 109.7 | 0.7 | 48.1 | 5.7 |
| 23 1 2 | 1.4107 | 66.19 | 4 | 98.9 | 0.6 | 51.0 | 6.4 |
| 22 0 4 | 1.4096 | 66.25 | 2 | 102.7 | 0.3 | 34.7 | 1.5 |
| 8 2 −2 | 1.4088 | 66.29 | 4 | 101.9 | 0.6 | 71.5 | 12.6 |
| 8 2 2 | 1.4086 | 66.30 | 4 | 84.1 | 0.4 | 55.6 | 7.6 |
| 1 1 −6 | 1.4014 | 66.69 | 4 | 96.1 | 0.5 | 91.6 | 20.5 |
| 1 1 6 | 1.4012 | 66.70 | 4 | 189.6 | 2.1 | 143.2 | 50.0 |
| 3 1 −6 | 1.3941 | 67.08 | 4 | 94.4 | 0.5 | 52.7 | 6.7 |
| 25 1 0 | 1.3847 | 67.60 | 4 | 237.8 | 3.2 | 196.5 | 92.4 |
| 28 0 0 | 1.3818 | 67.76 | 2 | 28.9 | 0.0 | 39.9 | 1.9 |
| 19 1 −4 | 1.3804 | 67.84 | 4 | 59.3 | 0.2 | 37.9 | 3.4 |
| 5 1 −6 | 1.3799 | 67.87 | 4 | 104.2 | 0.6 | 75.5 | 13.6 |
| 19 1 4 | 1.3799 | 67.87 | 4 | 59.5 | 0.2 | 37.3 | 3.3 |
| 5 1 6 | 1.3796 | 67.89 | 4 | 69.0 | 0.3 | 43.8 | 4.6 |
| 10 2 −2 | 1.3764 | 68.06 | 4 | 124.9 | 0.9 | 46.7 | 5.2 |
| 10 2 2 | 1.3762 | 68.08 | 4 | 147.6 | 1.2 | 65.5 | 10.2 |
| 14 0 −6 | 1.3668 | 68.61 | 2 | 77.7 | 0.2 | 45.6 | 2.4 |
| 14 0 6 | 1.3663 | 68.64 | 2 | 52.7 | 0.1 | 45.9 | 2.5 |
| 7 1 −6 | 1.3593 | 69.04 | 4 | 101.1 | 0.6 | 67.4 | 10.6 |
| 7 1 6 | 1.3589 | 69.06 | 4 | 88.7 | 0.4 | 55.1 | 7.1 |

### Limits

As a test, six supercells were drawn from the harmonic phonons' own distribution of displacements, with zero-point motion. This is the rms force that the harmonic constants miss in them, as a share of the whole, at the first of 100, 300 and 600 K where it passes 40%. The test's supercell is smaller than the phonons', and has harmonic constants of its own. A large share need not shift an element's mean frequency much.

| T (K) | All atoms of S87 | O | F | Mg | Zn |
| --- | --- | --- | --- | --- | --- |
| 600 | 39% | 29% | 39% | 37% | 45% |

Texture, absorption, anomalous scattering and diffuse scattering are left out. With the force constants interpolated between the supercell's own wave vectors, S87 has imaginary modes down to 0.40i THz, which are left out of any sum that meets them. At q = (13/24, 1/24, −1/4) in the conventional cell's reciprocal axes, interpolation gives 0.40i THz, and a supercell that holds that wave vector gives 0.94 THz. So that mode is an artefact of the interpolation. False softness tends to overstate the atoms' thermal motion, and makes other values that hang on the lowest modes less sure. For Zn in S87 45% of the rms force isn't harmonic at 600 K, so that element's motion is rough from there. No separate long-range electric term is added to the phonons, so the splitting of longitudinal from transverse optical modes is missing at Γ and rough near it.

## Local structure and the atoms' vibrations of polymorph S87

The phonons here are calculated in the learned interatomic potential that was used for the structure search.

Total scattering and X-ray absorption fine structure see distances between atoms, blurred by vibration. Neighbours tend to move together, so the blur is less than their separate motions would give. For two atoms joined by the unit vector d, the mean square relative displacement is σ² = d·U₁·d + d·U₂·d − 2⟨(d·u₁)(d·u₂)⟩, where U is an atom's own mean square displacement and the last term is summed over all the phonons with their phases.

### Polymorph S87

The phonons are the learned potential's, from a supercell of 2900 atoms and a mesh of 18×6×2 wave vectors. Distances are those of its static structure, with no thermal expansion.

#### Near contacts

Each row is a set of contacts that symmetry makes equal, in the first shell of its two elements. Two elements are listed if their shortest distance is within 1.25 times the larger of their nearest-neighbour distances. A shell ends at the widest gap in their distances that begins within 1.35 times the shortest. σ² is in Å². The last column is the share of the two atoms' separate motion at 300 K that their moving together removes.

| Pair | Length (Å) | In the primitive cell | σ² at 20 K | σ² at 100 K | σ² at 200 K | σ² at 300 K | σ² at 450 K | σ² at 600 K | Correlation |
| --- | --- | --- | --- | --- | --- | --- | --- | --- | --- |
| Zn–O | 1.918 | 2 | 0.0025 | 0.0025 | 0.0027 | 0.0031 | 0.0040 | 0.0049 | 75% |
| Zn–O | 1.921 | 2 | 0.0025 | 0.0025 | 0.0028 | 0.0032 | 0.0040 | 0.0050 | 76% |
| Zn–O | 1.923 | 1 | 0.0025 | 0.0026 | 0.0029 | 0.0034 | 0.0043 | 0.0054 | 79% |
| Zn–O | 1.925 | 1 | 0.0026 | 0.0026 | 0.0029 | 0.0033 | 0.0042 | 0.0053 | 79% |
| Zn–O | 1.925 | 2 | 0.0026 | 0.0026 | 0.0028 | 0.0033 | 0.0042 | 0.0052 | 78% |
| Zn–O | 1.948 | 1 | 0.0026 | 0.0027 | 0.0030 | 0.0036 | 0.0046 | 0.0058 | 74% |
| Zn–O | 1.958 | 1 | 0.0027 | 0.0028 | 0.0031 | 0.0037 | 0.0048 | 0.0060 | 71% |
| Zn–O | 1.969 | 2 | 0.0029 | 0.0030 | 0.0034 | 0.0041 | 0.0054 | 0.0069 | 70% |
| Zn–O | 1.980 | 1 | 0.0029 | 0.0030 | 0.0034 | 0.0041 | 0.0054 | 0.0068 | 74% |
| Zn–O | 1.986 | 1 | 0.0028 | 0.0029 | 0.0033 | 0.0040 | 0.0053 | 0.0066 | 68% |
| Zn–O | 1.993 | 1 | 0.0031 | 0.0032 | 0.0038 | 0.0047 | 0.0062 | 0.0079 | 70% |
| Zn–O | 2.014 | 1 | 0.0031 | 0.0033 | 0.0039 | 0.0047 | 0.0063 | 0.0081 | 65% |
| Mg–F | 1.940 | 1 | 0.0034 | 0.0035 | 0.0039 | 0.0045 | 0.0059 | 0.0074 | 65% |
| Mg–F | 1.970 | 1 | 0.0036 | 0.0037 | 0.0041 | 0.0049 | 0.0064 | 0.0081 | 61% |
| Mg–F | 1.970 | 1 | 0.0037 | 0.0038 | 0.0043 | 0.0052 | 0.0068 | 0.0086 | 63% |
| Mg–F | 1.973 | 1 | 0.0036 | 0.0037 | 0.0041 | 0.0050 | 0.0065 | 0.0082 | 58% |
| Mg–F | 1.976 | 1 | 0.0037 | 0.0037 | 0.0042 | 0.0050 | 0.0066 | 0.0083 | 59% |
| Mg–F | 1.977 | 1 | 0.0037 | 0.0037 | 0.0042 | 0.0051 | 0.0066 | 0.0084 | 58% |
| Mg–F | 1.979 | 1 | 0.0037 | 0.0037 | 0.0042 | 0.0051 | 0.0066 | 0.0084 | 59% |
| Mg–F | 1.979 | 1 | 0.0037 | 0.0038 | 0.0043 | 0.0052 | 0.0068 | 0.0086 | 61% |
| Mg–F | 1.980 | 1 | 0.0037 | 0.0038 | 0.0043 | 0.0052 | 0.0068 | 0.0086 | 57% |
| Mg–F | 1.980 | 1 | 0.0037 | 0.0038 | 0.0043 | 0.0052 | 0.0068 | 0.0086 | 60% |
| Mg–F | 1.980 | 1 | 0.0037 | 0.0038 | 0.0043 | 0.0052 | 0.0068 | 0.0086 | 60% |
| Mg–F | 1.982 | 1 | 0.0037 | 0.0038 | 0.0043 | 0.0052 | 0.0068 | 0.0086 | 60% |
| Mg–F | 1.984 | 1 | 0.0037 | 0.0038 | 0.0043 | 0.0052 | 0.0069 | 0.0087 | 57% |
| Mg–F | 1.984 | 1 | 0.0037 | 0.0038 | 0.0043 | 0.0051 | 0.0068 | 0.0086 | 57% |
| Mg–F | 1.986 | 2 | 0.0040 | 0.0041 | 0.0047 | 0.0057 | 0.0077 | 0.0097 | 60% |
| Mg–F | 1.986 | 2 | 0.0040 | 0.0041 | 0.0048 | 0.0059 | 0.0079 | 0.0100 | 61% |
| Mg–F | 1.987 | 2 | 0.0040 | 0.0040 | 0.0046 | 0.0056 | 0.0075 | 0.0095 | 58% |
| Mg–F | 1.987 | 1 | 0.0037 | 0.0038 | 0.0043 | 0.0052 | 0.0069 | 0.0087 | 57% |
| Mg–F | 1.988 | 2 | 0.0039 | 0.0040 | 0.0046 | 0.0055 | 0.0074 | 0.0093 | 58% |
| Mg–F | 1.989 | 1 | 0.0038 | 0.0039 | 0.0044 | 0.0053 | 0.0070 | 0.0088 | 58% |
| Mg–F | 1.991 | 1 | 0.0039 | 0.0040 | 0.0045 | 0.0055 | 0.0072 | 0.0092 | 56% |
| Mg–F | 1.994 | 2 | 0.0039 | 0.0040 | 0.0046 | 0.0056 | 0.0074 | 0.0095 | 56% |
| Mg–F | 1.998 | 2 | 0.0040 | 0.0041 | 0.0046 | 0.0057 | 0.0075 | 0.0096 | 56% |
| Mg–F | 1.998 | 1 | 0.0039 | 0.0040 | 0.0046 | 0.0057 | 0.0075 | 0.0096 | 55% |
| Mg–F | 1.998 | 2 | 0.0040 | 0.0041 | 0.0047 | 0.0057 | 0.0076 | 0.0096 | 55% |
| Mg–F | 1.998 | 2 | 0.0040 | 0.0041 | 0.0047 | 0.0057 | 0.0076 | 0.0097 | 55% |
| Mg–F | 2.000 | 2 | 0.0040 | 0.0041 | 0.0047 | 0.0057 | 0.0077 | 0.0097 | 56% |
| Mg–F | 2.000 | 2 | 0.0040 | 0.0041 | 0.0047 | 0.0057 | 0.0077 | 0.0097 | 55% |
| Mg–F | 2.004 | 2 | 0.0040 | 0.0041 | 0.0047 | 0.0058 | 0.0078 | 0.0099 | 55% |
| Mg–F | 2.004 | 2 | 0.0041 | 0.0042 | 0.0049 | 0.0060 | 0.0081 | 0.0103 | 58% |
| Mg–F | 2.005 | 2 | 0.0040 | 0.0041 | 0.0048 | 0.0058 | 0.0078 | 0.0099 | 55% |
| Mg–F | 2.006 | 2 | 0.0041 | 0.0042 | 0.0048 | 0.0059 | 0.0079 | 0.0101 | 55% |
| Mg–F | 2.007 | 2 | 0.0041 | 0.0042 | 0.0048 | 0.0059 | 0.0080 | 0.0101 | 54% |
| Mg–F | 2.008 | 2 | 0.0041 | 0.0042 | 0.0048 | 0.0059 | 0.0079 | 0.0101 | 53% |
| Mg–F | 2.009 | 2 | 0.0041 | 0.0042 | 0.0049 | 0.0060 | 0.0080 | 0.0102 | 54% |
| Mg–F | 2.011 | 2 | 0.0041 | 0.0042 | 0.0049 | 0.0060 | 0.0081 | 0.0103 | 53% |
| Mg–F | 2.013 | 2 | 0.0042 | 0.0043 | 0.0050 | 0.0062 | 0.0084 | 0.0107 | 56% |
| Mg–F | 2.018 | 2 | 0.0042 | 0.0043 | 0.0051 | 0.0063 | 0.0084 | 0.0108 | 53% |
| Mg–F | 2.020 | 1 | 0.0045 | 0.0047 | 0.0056 | 0.0071 | 0.0096 | 0.0123 | 55% |
| Mg–F | 2.054 | 1 | 0.0047 | 0.0049 | 0.0059 | 0.0075 | 0.0103 | 0.0133 | 48% |
| Zn–F | 1.937 | 1 | 0.0028 | 0.0029 | 0.0034 | 0.0042 | 0.0057 | 0.0072 | 76% |
| Zn–F | 1.954 | 1 | 0.0028 | 0.0029 | 0.0033 | 0.0040 | 0.0054 | 0.0068 | 72% |
| Zn–F | 1.963 | 2 | 0.0030 | 0.0030 | 0.0035 | 0.0043 | 0.0057 | 0.0073 | 75% |
| Zn–F | 1.966 | 1 | 0.0029 | 0.0030 | 0.0035 | 0.0044 | 0.0058 | 0.0074 | 75% |
| Zn–F | 2.003 | 1 | 0.0030 | 0.0032 | 0.0038 | 0.0048 | 0.0065 | 0.0084 | 61% |
| Zn–F | 2.007 | 1 | 0.0033 | 0.0035 | 0.0043 | 0.0055 | 0.0076 | 0.0097 | 66% |
| Zn–F | 2.041 | 2 | 0.0035 | 0.0037 | 0.0046 | 0.0059 | 0.0081 | 0.0105 | 57% |
| Zn–F | 2.045 | 1 | 0.0036 | 0.0039 | 0.0049 | 0.0064 | 0.0088 | 0.0115 | 56% |
| Zn–F | 2.046 | 2 | 0.0035 | 0.0037 | 0.0046 | 0.0060 | 0.0083 | 0.0107 | 60% |
| Zn–F | 2.048 | 2 | 0.0036 | 0.0038 | 0.0048 | 0.0061 | 0.0085 | 0.0110 | 58% |
| Zn–F | 2.057 | 2 | 0.0038 | 0.0040 | 0.0051 | 0.0067 | 0.0093 | 0.0120 | 60% |
| Zn–F | 2.063 | 2 | 0.0038 | 0.0040 | 0.0052 | 0.0068 | 0.0094 | 0.0122 | 62% |
| Zn–F | 2.065 | 1 | 0.0035 | 0.0039 | 0.0050 | 0.0065 | 0.0091 | 0.0118 | 52% |
| Zn–F | 2.070 | 1 | 0.0040 | 0.0043 | 0.0057 | 0.0076 | 0.0106 | 0.0139 | 53% |
| Zn–F | 2.079 | 2 | 0.0039 | 0.0042 | 0.0054 | 0.0071 | 0.0100 | 0.0130 | 55% |
| Zn–F | 2.169 | 2 | 0.0063 | 0.0094 | 0.0156 | 0.0224 | 0.0329 | 0.0436 | 27% |
| Zn–F | 2.559 | 1 | 0.0075 | 0.0106 | 0.0175 | 0.0252 | 0.0371 | 0.0491 | 0% |

Where a shell is narrow, a measurement sees its thermal σ² and the static variance of its lengths added together. By kind, and split at any gap of over 0.2 Å, these are:

| Pair | Contacts in the primitive cell | Mean length (Å) | Static variance (Å²) | Thermal σ² at 20 K (Å²) | At 300 K | Range of lengths (Å) | Range of σ² at 300 K |
| --- | --- | --- | --- | --- | --- | --- | --- |
| Zn–O | 16 | 1.950 | 0.0010 | 0.0027 | 0.0037 | 1.918 to 2.014 | 0.0031 to 0.0047 |
| Mg–F | 60 | 1.996 | 0.0003 | 0.0040 | 0.0057 | 1.940 to 2.054 | 0.0045 to 0.0075 |
| Zn–F from 1.94 Å | 24 | 2.041 | 0.0032 | 0.0037 | 0.0073 | 1.937 to 2.169 | 0.0040 to 0.0224 |
| Zn–F from 2.56 Å | 1 | 2.559 | 0.0000 | 0.0075 | 0.0252 | 2.559 to 2.559 | 0.0252 to 0.0252 |

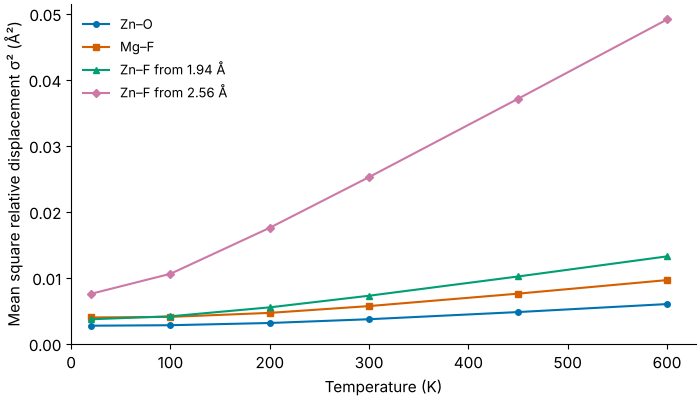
The mean σ² of each kind of near contact in S87. A stiff bond has a small value that rises slowly.

#### Pair distribution

Every pair within 13.5 Å adds a Gaussian of variance σ² at its distance. With ρᵢⱼ(r) the pairs of two elements per Å and per atom, each counted from both of its atoms, ρ the atoms per Å³ and w an element's weight, G(r) = Σ wᵢ·wⱼ·ρᵢⱼ(r)/(⟨w⟩²·r) − 4πr·ρ. Here ρ = 1/11.225. For X-rays w is taken as the atomic number, and for neutrons it is the natural element's scattering length in pymatgen's table. At 300 K, in 1/Å²:

| r (Å) | X-rays | neutrons |
| --- | --- | --- |
| 1.20 | −1.34 | −1.34 |
| 1.30 | −1.46 | −1.46 |
| 1.40 | −1.57 | −1.57 |
| 1.50 | −1.68 | −1.68 |
| 1.60 | −1.79 | −1.79 |
| 1.70 | −1.90 | −1.90 |
| 1.80 | −1.52 | −1.54 |
| 1.90 | 3.50 | 3.32 |
| 2.00 | 6.86 | 7.10 |
| 2.10 | 1.76 | 1.54 |
| 2.20 | −1.71 | −1.89 |
| 2.30 | −2.42 | −2.46 |
| 2.40 | −2.48 | −2.37 |
| 2.50 | −2.15 | −1.55 |
| 2.60 | −1.89 | −0.87 |
| 2.70 | −1.44 | 0.21 |
| 2.80 | −0.83 | 1.53 |
| 2.90 | −0.49 | 1.27 |
| 3.00 | 2.05 | 1.27 |
| 3.10 | 5.34 | 1.89 |
| 3.20 | 3.77 | 0.48 |
| 3.30 | 1.09 | −0.70 |
| 3.40 | −0.68 | −1.05 |
| 3.50 | 0.33 | −0.11 |
| 3.60 | 3.21 | 1.86 |
| 3.70 | 2.77 | 1.15 |
| 3.80 | −0.35 | −1.30 |
| 3.90 | −1.59 | −1.45 |
| 4.00 | −1.03 | −0.18 |
| 4.10 | −0.91 | −0.17 |
| 4.20 | −1.63 | −1.21 |
| 4.30 | −2.20 | −2.13 |
| 4.40 | −1.47 | −1.73 |
| 4.50 | 0.26 | −0.12 |
| 4.60 | 1.40 | 1.14 |
| 4.70 | 1.88 | 1.89 |
| 4.80 | 1.48 | 1.86 |
| 4.90 | −0.30 | 0.57 |
| 5.00 | −1.63 | −0.19 |
| 5.10 | −1.98 | −0.29 |
| 5.20 | −1.73 | −0.56 |
| 5.30 | −0.31 | −0.59 |
| 5.40 | 2.00 | 0.68 |
| 5.50 | 3.11 | 1.92 |
| 5.60 | 3.13 | 2.02 |
| 5.70 | 2.33 | 1.26 |
| 5.80 | 0.78 | 0.13 |
| 5.90 | 0.52 | −0.03 |
| 6.00 | 0.57 | −0.36 |
| 6.10 | 0.21 | −1.28 |
| 6.20 | −0.26 | −2.13 |
| 6.30 | −1.33 | −2.68 |
| 6.40 | −1.56 | −1.90 |
| 6.50 | −1.10 | −0.65 |
| 6.60 | −1.37 | −0.69 |
| 6.70 | −1.59 | −0.99 |
| 6.80 | −1.20 | −0.81 |
| 6.90 | −0.06 | 0.13 |
| 7.00 | 1.30 | 1.70 |
| 7.10 | 1.98 | 2.88 |
| 7.20 | 2.18 | 3.18 |
| 7.30 | 1.98 | 2.39 |
| 7.40 | 1.24 | 1.04 |
| 7.50 | 0.26 | 0.10 |
| 7.60 | 0.04 | 0.08 |
| 7.70 | 0.13 | 0.03 |
| 7.80 | −0.51 | −0.62 |
| 7.90 | −1.85 | −1.52 |
| 8.00 | −2.43 | −1.64 |

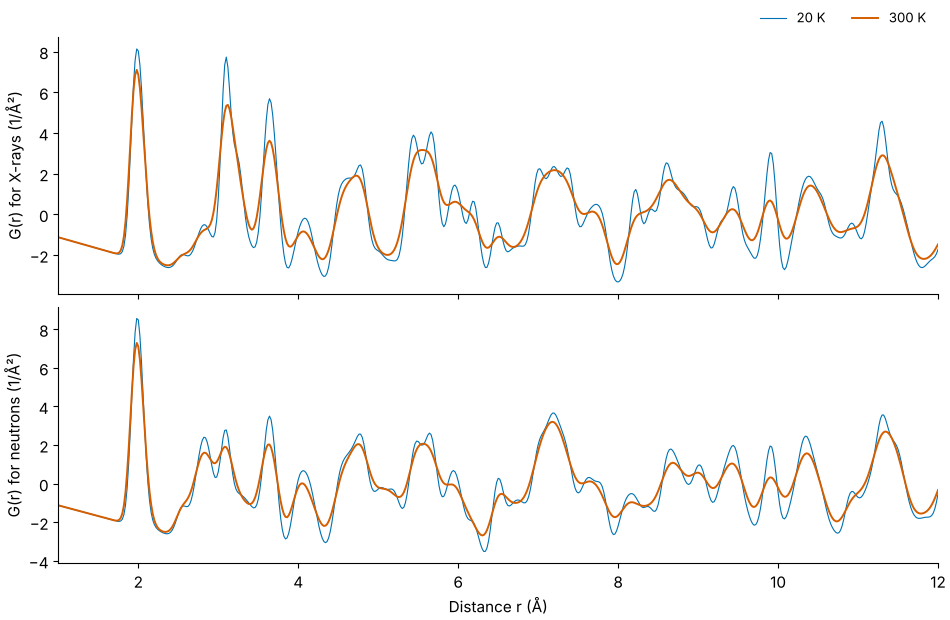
The reduced pair distribution function of S87 at 20 and 300 K, weighted for X-rays and for neutrons. The peaks' widths come from harmonic vibration alone, with no instrument's blur.

#### Kinetic energies and isotopes

An atom's kinetic energy K is half of its share of every mode's energy, and its mean force constant is its mass times its mean square angular frequency. K exceeds the classical 3kT/2 by an amount that, when hot, goes as the force constant over the mass, so among one element's sites the stiffest draws the heavy isotopes most. Modes too soft to count elsewhere are given their classical energy here. For a nominal isotope one unit heavier than the element's mean mass m, whether or not it has one, ln β = (K/kT − 3/2)/(m + 1), to first order in the mass. For the first site below at 300 K that is (56.719/25.852 − 1.5)/(16.00 + 1) = 40.83×10⁻³. Between two phases at equilibrium the difference of their 1000 ln β is the vibrational part of the fractionation, per thousand. In the heaviest elements the nucleus's size matters more.

| Element | Atoms | Nearest neighbour (Å) | K at 20 K (meV) | K at 300 K | K at 600 K | Force constant (N/m) | 1000 ln β at 300 K | At 600 K |
| --- | --- | --- | --- | --- | --- | --- | --- | --- |
| O | 1 | 1.923 | 46.449 | 56.719 | 87.253 | 253 | 40.83 | 11.03 |
| O | 1 | 1.921 | 47.685 | 57.545 | 87.720 | 266 | 42.71 | 11.56 |
| O | 1 | 1.925 | 46.937 | 57.067 | 87.449 | 258 | 41.62 | 11.26 |
| O | 1 | 1.918 | 45.926 | 56.318 | 87.019 | 247 | 39.91 | 10.77 |
| F | 1 | 1.966 | 27.781 | 46.097 | 81.377 | 117 | 14.16 | 3.70 |
| F | 1 | 1.954 | 28.970 | 46.731 | 81.724 | 128 | 15.38 | 4.03 |
| F | 1 | 1.987 | 28.876 | 46.589 | 81.637 | 125 | 15.11 | 3.95 |
| F | 1 | 1.979 | 29.369 | 46.873 | 81.796 | 130 | 15.66 | 4.10 |
| F | 1 | 1.970 | 29.316 | 46.852 | 81.786 | 130 | 15.62 | 4.09 |
| F | 1 | 1.979 | 28.214 | 46.347 | 81.514 | 121 | 14.64 | 3.83 |
| F | 1 | 1.998 | 27.385 | 45.816 | 81.218 | 112 | 13.61 | 3.54 |
| F | 1 | 1.980 | 29.390 | 46.879 | 81.798 | 130 | 15.67 | 4.10 |
| F | 1 | 1.987 | 28.893 | 46.603 | 81.647 | 125 | 15.14 | 3.96 |
| F | 1 | 2.020 | 27.988 | 45.828 | 81.208 | 111 | 13.64 | 3.53 |
| F | 1 | 1.986 | 30.190 | 47.026 | 81.856 | 131 | 15.95 | 4.16 |
| F | 1 | 1.980 | 28.520 | 46.415 | 81.546 | 122 | 14.77 | 3.86 |
| F | 1 | 1.973 | 29.081 | 46.718 | 81.712 | 127 | 15.36 | 4.02 |
| F | 1 | 1.970 | 29.285 | 46.851 | 81.785 | 130 | 15.61 | 4.09 |
| F | 1 | 1.937 | 24.423 | 45.203 | 80.940 | 104 | 12.43 | 3.27 |
| F | 1 | 2.007 | 26.993 | 45.568 | 81.087 | 108 | 13.13 | 3.41 |
| F | 1 | 1.988 | 29.685 | 47.063 | 81.899 | 133 | 16.03 | 4.20 |
| F | 1 | 1.989 | 29.134 | 46.722 | 81.712 | 127 | 15.37 | 4.02 |
| F | 1 | 1.980 | 28.989 | 46.649 | 81.673 | 126 | 15.22 | 3.98 |
| F | 1 | 1.982 | 28.506 | 46.530 | 81.615 | 124 | 14.99 | 3.93 |
| F | 1 | 1.991 | 27.709 | 46.002 | 81.320 | 115 | 13.97 | 3.64 |
| F | 1 | 1.984 | 29.464 | 46.918 | 81.819 | 131 | 15.74 | 4.12 |
| F | 1 | 1.984 | 29.177 | 46.771 | 81.740 | 128 | 15.46 | 4.05 |
| F | 1 | 1.963 | 30.996 | 47.527 | 82.129 | 140 | 16.92 | 4.42 |
| F | 1 | 1.986 | 29.908 | 46.916 | 81.800 | 130 | 15.74 | 4.10 |
| F | 1 | 1.976 | 28.936 | 46.660 | 81.682 | 126 | 15.25 | 3.99 |
| F | 1 | 1.977 | 28.929 | 46.630 | 81.663 | 126 | 15.19 | 3.97 |
| F | 1 | 1.940 | 29.510 | 47.036 | 81.893 | 133 | 15.97 | 4.19 |
| Mg | 1 | 1.980 | 31.982 | 48.120 | 82.464 | 193 | 14.28 | 3.75 |
| Mg | 1 | 1.970 | 32.148 | 48.234 | 82.528 | 195 | 14.46 | 3.80 |
| Mg | 1 | 1.984 | 31.746 | 47.957 | 82.371 | 189 | 14.03 | 3.68 |
| Mg | 1 | 1.973 | 32.203 | 48.252 | 82.537 | 195 | 14.48 | 3.81 |
| Mg | 1 | 1.970 | 31.887 | 48.155 | 82.484 | 193 | 14.33 | 3.77 |
| Mg | 1 | 1.976 | 32.152 | 48.225 | 82.522 | 195 | 14.44 | 3.80 |
| Mg | 1 | 1.979 | 32.137 | 48.223 | 82.521 | 195 | 14.44 | 3.79 |
| Mg | 1 | 1.980 | 32.112 | 48.161 | 82.483 | 193 | 14.34 | 3.77 |
| Mg | 1 | 1.977 | 31.968 | 48.112 | 82.460 | 192 | 14.27 | 3.75 |
| Mg | 1 | 1.940 | 32.113 | 48.315 | 82.575 | 197 | 14.58 | 3.84 |
| Zn | 1 | 1.986 | 18.186 | 42.216 | 79.324 | 185 | 2.00 | 0.52 |
| Zn | 1 | 1.925 | 18.865 | 42.879 | 79.699 | 226 | 2.39 | 0.62 |
| Zn | 1 | 1.958 | 18.158 | 42.334 | 79.390 | 192 | 2.07 | 0.53 |
| Zn | 1 | 1.921 | 19.164 | 42.940 | 79.733 | 229 | 2.43 | 0.63 |
| Zn | 1 | 2.014 | 18.010 | 42.126 | 79.275 | 180 | 1.95 | 0.50 |
| Zn | 1 | 1.969 | 17.300 | 42.084 | 79.265 | 179 | 1.93 | 0.50 |
| Zn | 1 | 1.937 | 18.835 | 42.808 | 79.650 | 220 | 2.35 | 0.61 |
| Zn | 1 | 1.918 | 18.467 | 42.644 | 79.572 | 212 | 2.25 | 0.59 |

### Limits

As a test, six supercells were drawn from the harmonic phonons' own distribution of displacements, with zero-point motion. This is the rms force that the harmonic constants miss in them, as a share of the whole, at the first of 100, 300 and 600 K where it passes 40%. The test's supercell is smaller than the phonons', and has harmonic constants of its own. A large share need not shift an element's mean frequency much.

| T (K) | All atoms of S87 | O | F | Mg | Zn |
| --- | --- | --- | --- | --- | --- |
| 600 | 39% | 29% | 39% | 37% | 45% |

The motion is harmonic, so the peaks are symmetric. These values have no error bar of their own. With the force constants interpolated between the supercell's own wave vectors, S87 has imaginary modes down to 0.40i THz, which are left out of any sum that meets them. At q = (13/24, 1/24, −1/4) in the conventional cell's reciprocal axes, interpolation gives 0.40i THz, and a supercell that holds that wave vector gives 0.94 THz. So that mode is an artefact of the interpolation. False softness tends to overstate the atoms' thermal motion, and makes other values that hang on the lowest modes less sure. For Zn in S87 45% of the rms force isn't harmonic at 600 K, so that element's motion is rough from there. No separate long-range electric term is added to the phonons, so the splitting of longitudinal from transverse optical modes is missing at Γ and rough near it.

## Optical properties of Mg5Zn4O2F14 in polymorph S87

It is one ordered structure, in space group Cm.

#### Set-up

The cell has 50 atoms, and these vectors in Å, which fix the axes x, y and z and all fractional coordinates: a₁ = (3.0826, -0.0003, 0.0005); a₂ = (-0.0005, 9.3968, -0.0013); a₃ = (1.5378, 0.0187, 19.2593). The ground state is that of r²SCAN+rVV10 in VASP, at 600 eV on a 6×2×1 mesh, with 336 valence electrons.

```
       N       E                     dE             d eps       ncg     rms          rms(c)
DAV:   1    -0.369805327876E+03   -0.36981E+03   -0.97022E+00  5872   0.348E+01    0.337E+00
DAV:   2    -0.369486533104E+03    0.31879E+00   -0.15240E+00  4904   0.335E+01    0.985E-01
DAV:   3    -0.369492599198E+03   -0.60661E-02   -0.21629E-01  6168   0.712E+00    0.621E-01
DAV:   4    -0.369491737256E+03    0.86194E-03   -0.23569E-02  5632   0.292E+00    0.362E-01
DAV:   5    -0.369490324717E+03    0.14125E-02   -0.82592E-03  5264   0.158E+00    0.946E-02
DAV:   6    -0.369490205058E+03    0.11966E-03   -0.25641E-03  4816   0.102E+00    0.210E-02
DAV:   7    -0.369490248152E+03   -0.43094E-04   -0.71966E-04  4304   0.337E-01    0.207E-02
DAV:   8    -0.369490227120E+03    0.21032E-04   -0.15614E-04  4136   0.326E-01    0.707E-03
DAV:   9    -0.369490201464E+03    0.25656E-04   -0.23772E-05  2688   0.713E-02    0.331E-03
DAV:  10    -0.369490179938E+03    0.21526E-04   -0.15820E-05  2408   0.760E-02    0.328E-03
DAV:  11    -0.369490173657E+03    0.62813E-05   -0.63045E-06  2304   0.535E-02
   1 F= -.36949017E+03 E0= -.36949017E+03  d E =-.111262E-23
```

Its density was then held while many empty bands were found on other meshes. ε₂ is the sum of the squared dipoles of all the vertical transitions at each energy, broadened by Gaussians of 0.1 eV, since tetrahedra need too much memory in so large a cell. This treats electrons and holes as independent, so it has no excitons, no local fields and no transitions that need a phonon. These are the optical run's main settings.

```
ENCUT = 600
NBANDS = 333
ISMEAR = 0
SIGMA = 0.1
METAGGA = R2SCAN
LUSE_VDW = True
BPARAM = 11.95
CPARAM = 0.0093
ICHARG = 11
LOPTICS = True
OMEGAMAX = 120
NEDOS = 12001
CSHIFT = 1e-06
```

#### Convergence

Both meshes are moved off Γ by half a step, along each axis that has more than one point. A point that lies right on a light band's edge gives that edge too much weight, and here the edge is at Γ.

On the 7×2×1 mesh VASP's real part begins with the static tensor:

```
  frequency dependent      REAL DIELECTRIC FUNCTION (independent particle, no local field effects) density-density
     E(ev)        X           Y           Z
    0.000000    2.239772    2.200865    2.180857
```

On the 9×3×2 mesh VASP's real part begins with the static tensor:

```
  frequency dependent      REAL DIELECTRIC FUNCTION (independent particle, no local field effects) density-density
     E(ev)        X           Y           Z
    0.000000    2.246896    2.204074    2.180565
```

| Mesh | Distinct points | Bands | Complete to (eV) | Least direct gap (eV) | ε₁(0) along x | Along y | Along z | Mean |
| --- | --- | --- | --- | --- | --- | --- | --- | --- |
| 7×2×1 | 7 | 336 | 26.51 | 3.053 | 2.240 | 2.201 | 2.181 | 2.207 |
| 9×3×2 | 27 | 336 | 26.36 | 2.797 | 2.247 | 2.204 | 2.180 | 2.210 |

A run is complete up to its top band's lowest level, measured from the valence top. VASP rounds the number of bands up to suit its processors, so two meshes can have unlike numbers. The finer mesh is the one used from here on. As a check, the static limit was also summed directly from the dipoles at the mesh's points, as ε = 1 + (8π e²/V) Σ w r²/ΔE, where r² is the squared dipole as a mean over x, y and z, with e² = 14.400 eV Å, V = 557.88 Å³ and w each point's weight with its spins. That gives 2.210, against 2.211 from VASP. Up to 24 eV, where both runs are complete, this sum is 2.127 on the coarser mesh and 2.130 on the finer. The table shows how this sum and the oscillator strengths build up with the transitions' energy.

| Up to (eV) | ε₁(0) so far | Electrons' worth of strength |
| --- | --- | --- |
| 3 | 1.020 | 0.06 |
| 4 | 1.060 | 0.28 |
| 5 | 1.089 | 0.52 |
| 6 | 1.122 | 0.94 |
| 7 | 1.159 | 1.58 |
| 8 | 1.205 | 2.63 |
| 9 | 1.271 | 4.58 |
| 10 | 1.351 | 7.49 |
| 12 | 1.504 | 14.98 |
| 14 | 1.651 | 25.02 |
| 16 | 1.780 | 36.73 |
| 18 | 1.894 | 50.01 |
| 20 | 2.001 | 65.62 |
| 22 | 2.082 | 80.10 |
| 24 | 2.130 | 90.31 |
| 26 | 2.160 | 97.80 |
| 28 | 2.183 | 104.60 |
| 30 | 2.201 | 110.46 |
| all | 2.210 | 115.04 |

A complete set of bands would give about the cell's 336 electrons, so 221 are missing, all in transitions above 26.36 eV. One electron's strength at the energy ΔE adds (4π e² ħ²/mV)/ΔE² = 2.47 eV²/ΔE² to the static permittivity. So the permittivity here is too low, by at most 221 × 2.47/26.36² = 0.79, and by less as far as those transitions lie higher.

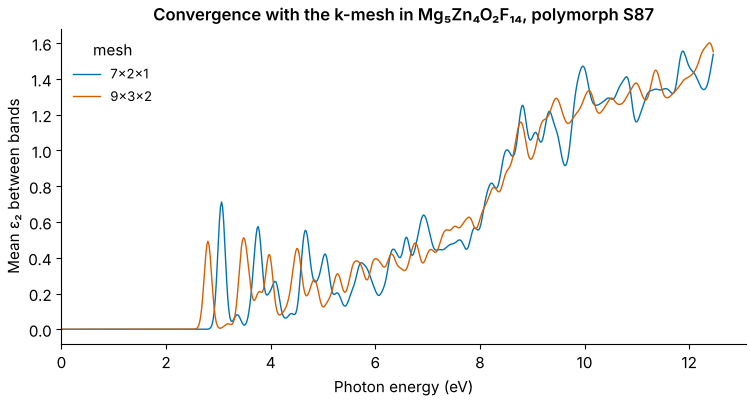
The mean ε₂ of transitions between bands on each k-mesh, as calculated, with no shift and no further smoothing.

#### The gap

The band edges were sought on the finer mesh and in a further run at the held density, at Γ and at the band edges' own points. These are VASP's levels in eV round the gap, where the edges and the least direct gap lie.

```
 k-point     2 :       0.0000    0.0000    0.0000
  band No.  band energies     occupation
    167       1.3052      2.00000
    168       1.8227      2.00000
    169       4.2869      0.00000
    170       6.2811      0.00000
```

So r²SCAN+rVV10 has the valence top at Γ and the conduction bottom at Γ, and its gap is 4.2869 − 1.8227 = 2.464 eV. The least direct gap is 2.464 eV, at Γ.

A semilocal functional tends to make gaps too narrow, so the levels were calculated again in the hybrid HSE06. A gap needs fewer k-points than a spectrum does. It was run at 500 eV on a 5×2×1 mesh, with the band edges' own points added at no weight where the mesh lacks them. r²SCAN was run first with the same settings and no rVV10, to give the starting orbitals and a gap to compare with.

```
 k-point     1 :       0.0000    0.0000    0.0000
  band No.  band energies     occupation
    167       1.3230      2.00000
    168       1.8399      2.00000
    169       4.3513      0.00000
    170       6.3471      0.00000
```

Its gap is 4.3513 − 1.8399 = 2.511 eV, and its least direct gap among these few points 2.511 eV. The hybrid then took these settings and cycles.

```
ENCUT = 500
NBANDS = 176
GGA = PE
LHFCALC = True
HFSCREEN = 0.20787
PRECFOCK = Fast
```

```
       N       E                     dE             d eps       ncg     rms          rms(c)
DAV:   1    -0.296699800977E+03   -0.29670E+03   -0.23369E+00  3984   0.689E+01    0.821E-01
DAV:   2    -0.296804028617E+03   -0.10423E+00   -0.10015E+00  3328   0.639E+00    0.841E-01
DAV:   3    -0.296804119668E+03   -0.91051E-04   -0.41062E-02  3384   0.382E+00    0.609E-01
DAV:   4    -0.296802797477E+03    0.13222E-02   -0.11774E-02  2608   0.221E+00    0.402E-01
DAV:   5    -0.296802524979E+03    0.27250E-03   -0.20388E-03  1416   0.791E-01    0.288E-01
DAV:   6    -0.296802506505E+03    0.18474E-04   -0.21778E-03  1496   0.314E-01    0.207E-01
DAV:   7    -0.296802455736E+03    0.50769E-04   -0.67134E-04  1200   0.210E-01
   1 F= -.29680246E+03 E0= -.29680246E+03  d E =-.135510E-13
```

These are its levels at every point that was run.

```
 k-point     1 :       0.0000    0.0000    0.0000
  band No.  band energies     occupation
    167       0.3353      2.00000
    168       0.8712      2.00000
    169       4.7505      0.00000
    170       6.7832      0.00000
 k-point     2 :       0.2000    0.0000    0.0000
  band No.  band energies     occupation
    167      -0.0260      2.00000
    168       0.1818      2.00000
    169       5.9731      0.00000
    170       7.5270      0.00000
 k-point     3 :       0.4000    0.0000    0.0000
  band No.  band energies     occupation
    167      -0.2646      2.00000
    168      -0.1423      2.00000
    169       8.2127      0.00000
    170       8.7236      0.00000
 k-point     4 :       0.0000    0.5000    0.0000
  band No.  band energies     occupation
    167       0.5865      2.00000
    168       0.7589      2.00000
    169       5.4495      0.00000
    170       5.7824      0.00000
 k-point     5 :       0.2000    0.5000    0.0000
  band No.  band energies     occupation
    167       0.0742      2.00000
    168       0.1996      2.00000
    169       6.4487      0.00000
    170       6.8107      0.00000
 k-point     6 :       0.4000    0.5000    0.0000
  band No.  band energies     occupation
    167      -0.2951      2.00000
    168      -0.0912      2.00000
    169       8.3920      0.00000
    170       8.6961      0.00000
```

The valence top lies at Γ and the conduction bottom at Γ, so the gap is 4.7505 − 0.8712 = 3.879 eV. Among these points the least direct gap is 3.879 eV, at Γ. At the same settings the hybrid thus changes the gap by +1.368 eV. Those settings, with no rVV10, a lower cutoff and fewer points, take the gap from r²SCAN+rVV10's 2.464 to 2.511 eV, which no error bar here covers. Against the gap of the spectrum's own bands, HSE06's lies 3.8793 − 2.4642 = 1.4151 eV higher. Moving all their empty levels up by that puts their least direct gap at 2.464 + 1.415 = 3.88 eV.

For an error bar both were run again on a 4×2×1 mesh. First r²SCAN, then HSE06:

```
 k-point     1 :       0.0000    0.0000    0.0000
  band No.  band energies     occupation
    167       1.3236      2.00000
    168       1.8409      2.00000
    169       4.3497      0.00000
    170       6.3456      0.00000
```

```
 k-point     1 :       0.0000    0.0000    0.0000
  band No.  band energies     occupation
    167       0.3370      2.00000
    168       0.8724      2.00000
    169       4.7555      0.00000
    170       6.7862      0.00000
```

Here the gaps are 4.3497 − 1.8409 = 2.509 eV and 4.7555 − 0.8724 = 3.883 eV, so the hybrid's change is +1.374 eV. HSE06's gaps on the two meshes differ by |3.8793 − 3.8831| = 0.0038 eV.

Spin–orbit coupling was left out, since no p, d or f shell of arsenic or a heavier element makes up 5% of either band edge.

#### Which transitions are allowed

A transition's oscillator strength along an axis is f = ΔE |r|² / (ħ²/2m), with r the dipole between its two states, read from VASP's file WAVEDER. It is added up over degenerate levels, for one spin. ħ²/2m is 3.810 eV Å². Here and below, physical constants are CODATA's. V1 is the highest filled band and C1 the lowest empty one. Here a transition counts as allowed if f reaches 0.05 along some axis, as forbidden if it stays under 0.001, and as weak in between. These are the lowest at the points of the further run, among those from at most the 11 highest filled bands to at most the 7 lowest empty ones, with r²SCAN+rVV10's own energies.

At (0.056, 0.167, 0.25):

| ΔE (eV) | From | To | r² along x, y, z (Å²) | f along x | f along y | f along z | Kind |
| --- | --- | --- | --- | --- | --- | --- | --- |
| 2.797 | V1 (O p 61% and Zn d 33%) | C1 (Zn s 50%, O s 17% and F p 12%) | 0.7989, 0.0686, 0.0000 | 0.5864 | 0.0504 | 0.0000 | allowed |
| 3.190 | V2 (O p 60% and Zn d 32%) | C1 (Zn s 50%, O s 17% and F p 12%) | 0.0467, 0.0051, 0.0004 | 0.0391 | 0.0043 | 0.0003 | weak |
| 3.437 | V3 (O p 51% and Zn d 33%) | C1 (Zn s 50%, O s 17% and F p 12%) | 0.0417, 0.4365, 0.0026 | 0.0376 | 0.3938 | 0.0023 | allowed |
| 3.510 | V4 (O p 53% and Zn d 33%) | C1 (Zn s 50%, O s 17% and F p 12%) | 0.0045, 0.3427, 0.0008 | 0.0042 | 0.3157 | 0.0007 | allowed |
| 3.568 | V5 (O p 48%, Zn d 35% and F p 11%) | C1 (Zn s 50%, O s 17% and F p 12%) | 0.0118, 0.0344, 0.0184 | 0.0111 | 0.0322 | 0.0172 | weak |
| 3.740 | V6 (O p 46% and Zn d 37%) | C1 (Zn s 50%, O s 17% and F p 12%) | 0.0023, 0.0261, 0.0475 | 0.0022 | 0.0256 | 0.0466 | weak |
| 3.958 | V7 (O p 43%, Zn d 36% and F p 13%) | C1 (Zn s 50%, O s 17% and F p 12%) | 0.0038, 0.0103, 0.2654 | 0.0039 | 0.0107 | 0.2757 | allowed |
| 4.026 | V8 (O p 51% and Zn d 32%) | C1 (Zn s 50%, O s 17% and F p 12%) | 0.0059, 0.0024, 0.0789 | 0.0063 | 0.0026 | 0.0834 | allowed |
| 4.500 | V1 (O p 61% and Zn d 33%) | C2 (Zn s 40%, O p 17% and F p 16%) | 0.0643, 0.0001, 0.0051 | 0.0760 | 0.0001 | 0.0060 | allowed |
| 4.517 | V9 (Zn d 41%, F p 29% and O p 23%) | C1 (Zn s 50%, O s 17% and F p 12%) | 0.0001, 0.0143, 0.0128 | 0.0001 | 0.0170 | 0.0152 | weak |
| 4.601 | V10 (Zn d 39%, F p 33% and O p 22%) | C1 (Zn s 50%, O s 17% and F p 12%) | 0.0004, 0.0091, 0.0595 | 0.0004 | 0.0110 | 0.0719 | allowed |
| 4.675 | V11 (F p 50% and Zn d 43%) | C1 (Zn s 50%, O s 17% and F p 12%) | 0.0014, 0.0052, 0.0102 | 0.0017 | 0.0064 | 0.0125 | weak |

At Γ:

| ΔE (eV) | From | To | r² along x, y, z (Å²) | f along x | f along y | f along z | Kind |
| --- | --- | --- | --- | --- | --- | --- | --- |
| 2.464 | V1 (O p 62% and Zn d 33%) | C1 (Zn s 54%, O s 19% and F p 11%) | 1.4784, 0.0000, 0.0000 | 0.9562 | 0.0000 | 0.0000 | allowed |
| 2.982 | V2 (O p 61% and Zn d 31%) | C1 (Zn s 54%, O s 19% and F p 11%) | 0.0208, 0.0001, 0.0000 | 0.0163 | 0.0001 | 0.0000 | weak |
| 3.158 | V3 (O p 52%, Zn d 32% and F p 11%) | C1 (Zn s 54%, O s 19% and F p 11%) | 0.0105, 1.0779, 0.0018 | 0.0087 | 0.8934 | 0.0015 | allowed |
| 3.161 | V4 (O p 59% and Zn d 32%) | C1 (Zn s 54%, O s 19% and F p 11%) | 0.0740, 0.1497, 0.0002 | 0.0614 | 0.1242 | 0.0002 | allowed |
| 3.370 | V5 (O p 45%, Zn d 37% and F p 10%) | C1 (Zn s 54%, O s 19% and F p 11%) | 0.0000, 0.0005, 0.0156 | 0.0000 | 0.0004 | 0.0138 | weak |
| 3.427 | V6 (O p 46%, Zn d 37% and F p 11%) | C1 (Zn s 54%, O s 19% and F p 11%) | 0.0000, 0.0778, 0.0140 | 0.0000 | 0.0700 | 0.0126 | allowed |
| 3.719 | V7 (O p 56% and Zn d 29%) | C1 (Zn s 54%, O s 19% and F p 11%) | 0.0078, 0.0000, 0.0000 | 0.0076 | 0.0000 | 0.0000 | weak |
| 3.845 | V8 (O p 37%, Zn d 37% and F p 16%) | C1 (Zn s 54%, O s 19% and F p 11%) | 0.0000, 0.0077, 0.4398 | 0.0000 | 0.0078 | 0.4439 | allowed |
| 4.268 | V9 (Zn d 40%, O p 26% and F p 26%) | C1 (Zn s 54%, O s 19% and F p 11%) | 0.0000, 0.0047, 0.0460 | 0.0000 | 0.0052 | 0.0515 | allowed |
| 4.386 | V10 (Zn d 40%, F p 30% and O p 23%) | C1 (Zn s 54%, O s 19% and F p 11%) | 0.0000, 0.0408, 0.0277 | 0.0000 | 0.0470 | 0.0319 | weak |
| 4.415 | V11 (F p 55% and Zn d 44%) | C1 (Zn s 54%, O s 19% and F p 11%) | 0.0021, 0.0000, 0.0000 | 0.0024 | 0.0000 | 0.0000 | weak |
| 4.458 | V1 (O p 62% and Zn d 33%) | C2 (Zn s 39%, O p 18%, F p 14% and F s 13%) | 0.0508, 0.0000, 0.0000 | 0.0595 | 0.0000 | 0.0000 | allowed |

The lowest transition, at Γ, goes from O p 62% and Zn d 33% to Zn s 54%, O s 19% and F p 11%. It is allowed, with f = 0.956 along x.

#### The spectrum

These are rows of VASP's imaginary part, every 0.1 eV and then every 0.5, on the 9×3×2 mesh, from just under the gap, before any shift.

```
  frequency dependent IMAGINARY DIELECTRIC FUNCTION (independent particle, no local field effects) density-density
     E(ev)      X         Y         Z
    2.200000    0.000000    0.000000    0.000000
    2.300000    0.000000    0.000000    0.000000
    2.400000    0.000000    0.000000    0.000000
    2.500000    0.000205    0.000017    0.000000
    2.600000    0.028320    0.002397    0.000000
    2.700000    0.532506    0.045070    0.000006
    2.800000    1.359629    0.115069    0.000016
    2.900000    0.471417    0.039896    0.000006
    3.000000    0.024443    0.002147    0.000019
    3.100000    0.036382    0.004343    0.000298
    3.200000    0.079635    0.012330    0.000669
    3.300000    0.038535    0.128885    0.000931
    3.400000    0.109708    0.853715    0.006166
    3.500000    0.338442    1.134882    0.023956
    3.600000    0.472393    0.375757    0.040359
    3.700000    0.385455    0.068129    0.075697
    3.800000    0.436820    0.078240    0.095358
    3.900000    0.127898    0.404221    0.356631
    4.000000    0.069999    0.568240    0.517403
    4.100000    0.032215    0.142664    0.199579
    4.200000    0.025934    0.074135    0.160241
    4.300000    0.040304    0.098494    0.269664
    4.400000    0.139006    0.249676    0.417140
    4.500000    0.274899    0.618768    0.439605
    4.600000    0.142595    0.423506    0.323539
    4.700000    0.068294    0.224265    0.281541
    4.800000    0.224231    0.236531    0.369365
    4.900000    0.362768    0.106830    0.200975
    5.000000    0.126240    0.035767    0.178943
    5.100000    0.118588    0.074595    0.300411
    5.200000    0.289973    0.171462    0.287370
    5.300000    0.185814    0.390242    0.331632
    5.400000    0.110161    0.250056    0.278839
    5.500000    0.199956    0.317863    0.312050
    5.600000    0.219400    0.526837    0.381802
    5.700000    0.243629    0.374565    0.473270
    5.800000    0.183049    0.305451    0.399409
    5.900000    0.206705    0.438799    0.344284
    6.000000    0.314180    0.343177    0.544865
    6.100000    0.345246    0.202823    0.543954
    6.200000    0.463159    0.273544    0.320085
    6.300000    0.546861    0.337488    0.384855
    6.400000    0.420226    0.316933    0.366965
    6.500000    0.310245    0.250957    0.451180
    6.600000    0.333661    0.277872    0.421599
    6.700000    0.402561    0.431783    0.484445
    6.800000    0.455705    0.522837    0.428046
    6.900000    0.370561    0.383777    0.379471
    7.000000    0.360806    0.378502    0.530861
    7.100000    0.321589    0.434797    0.551354
    7.200000    0.360571    0.434068    0.561093
    7.300000    0.428904    0.606755    0.584337
    7.400000    0.475055    0.704522    0.482315
    7.500000    0.586880    0.639393    0.480588
    7.600000    0.541973    0.580183    0.569207
    7.700000    0.533854    0.605153    0.670211
    7.800000    0.563591    0.636277    0.679569
    7.900000    0.462546    0.672682    0.563513
    8.000000    0.441977    0.802257    0.590892
    8.100000    0.639361    0.740062    0.700028
    8.200000    0.863167    0.727790    0.693174
    8.300000    0.845798    0.736169    0.784057
    8.400000    0.760141    0.695413    0.916100
    8.500000    0.734945    0.894877    1.005306
    8.600000    0.794053    1.032264    0.973394
    8.700000    1.005964    1.177021    1.036363
    8.800000    1.043686    1.184232    1.221623
    8.900000    0.938312    1.042737    1.057383
    9.000000    1.002820    0.926109    0.937947
    9.100000    1.082421    0.997858    1.104349
    9.200000    1.182726    1.095650    1.219041
    9.300000    1.220453    1.149503    1.178426
    9.400000    1.236016    1.381459    1.187535
    9.500000    1.237717    1.338967    1.284321
    9.600000    1.169363    1.061867    1.345785
    9.700000    1.159945    1.010699    1.287161
    9.800000    1.266177    1.085344    1.209398
    9.900000    1.301138    1.209491    1.186496
   10.000000    1.362005    1.293228    1.242548
   10.100000    1.526579    1.250672    1.225183
   10.200000    1.452705    1.178054    1.112286
   10.300000    1.383271    1.132991    1.114274
   10.400000    1.439748    1.128849    1.180795
   10.500000    1.430034    1.211772    1.242250
   10.600000    1.355092    1.156603    1.278582
   10.700000    1.366886    1.107936    1.303117
   10.800000    1.385926    1.149205    1.353538
   10.900000    1.407078    1.222690    1.399499
   11.000000    1.455263    1.280273    1.398091
   11.100000    1.394197    1.245911    1.299875
   11.200000    1.264838    1.300980    1.308757
   11.300000    1.326952    1.428045    1.468995
   11.400000    1.413124    1.490210    1.395673
   11.500000    1.354075    1.303307    1.300789
   11.600000    1.266820    1.243281    1.377336
   11.700000    1.266796    1.318081    1.377933
   11.800000    1.381191    1.287003    1.397305
   11.900000    1.451334    1.246844    1.487592
   12.000000    1.478695    1.232315    1.528503
   12.100000    1.547568    1.250630    1.530872
   12.200000    1.682445    1.356627    1.493072
   12.300000    1.790585    1.433356    1.504895
   12.400000    1.844321    1.422503    1.541910
   12.500000    1.598430    1.396555    1.521468
   13.000000    1.594570    1.363509    1.475533
   13.500000    1.775008    1.434267    1.188986
   14.000000    1.646523    1.595935    1.400696
   14.500000    1.947390    1.529269    1.312744
   15.000000    1.646230    1.349571    1.366277
   15.500000    1.764030    1.565965    1.430406
   16.000000    1.766386    1.393889    1.249173
   16.500000    2.052237    1.349769    1.396577
   17.000000    1.472075    1.293583    1.459032
   17.500000    1.426425    1.509511    1.587456
   18.000000    1.413909    1.670450    1.657983
   18.500000    1.432331    1.781936    1.615318
   19.000000    1.305583    1.760556    1.655684
   19.500000    1.396034    1.665952    1.689511
   20.000000    1.522695    1.595868    1.654815
   20.500000    1.391108    1.616612    1.593928
   21.000000    1.389606    1.340956    1.446570
   21.500000    1.138628    1.200439    1.192501
   22.000000    0.963073    1.017567    1.085089
   22.500000    1.019689    0.992035    0.929689
   23.000000    0.867419    0.803749    0.854680
   23.500000    0.784673    0.719401    0.780243
```

Every transition under 30 eV was moved up by the 1.415 eV that brings the gap to HSE06's, with its dipole kept, and ε₁ was found again. That takes the mean static permittivity from 2.21 to 2.07, with principal values from 2.05 to 2.10.

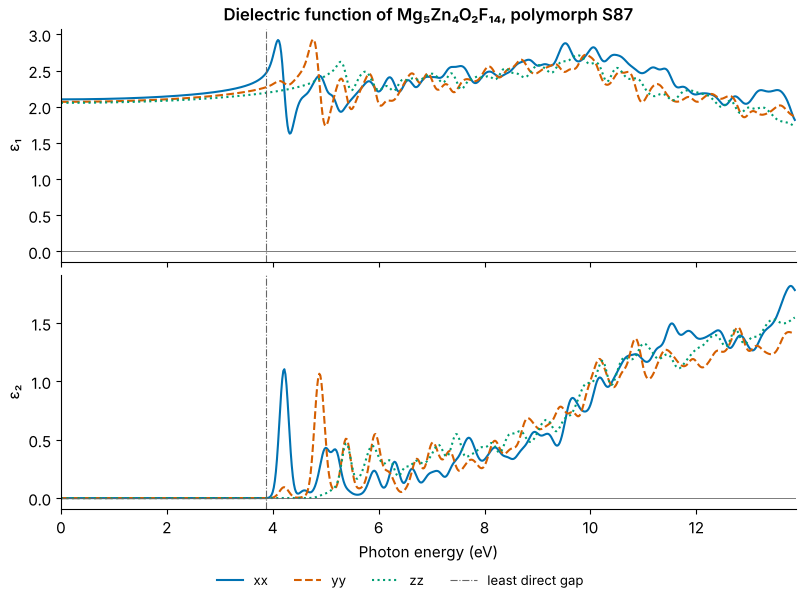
The real (top) and imaginary (bottom) diagonal parts of the dielectric tensor from independent transitions in r²SCAN+rVV10, moved up by 1.42 eV to HSE06's gap, smoothed by 0.05 eV.

The table gives the tensor that results, in the axes above, each value as a mean over 0.02 eV. The complex index is n + ik = √ε, the absorption coefficient is α = 4πk/λ, and the reflectance face on is |(√ε − 1)/(√ε + 1)|². In the table n, k and α are those of the mean of the tensor's diagonal, and R is the mean over its three principal polarisations.

| Energy (eV) | ε₁ xx | ε₁ yy | ε₁ zz | ε₁ yz | ε₂ xx | ε₂ yy | ε₂ zz | ε₂ yz | n | k | α (1/µm) | R (%) |
| --- | --- | --- | --- | --- | --- | --- | --- | --- | --- | --- | --- | --- |
| 0.0 | 2.10 | 2.07 | 2.05 | 0.00 | 0.00 | 0.00 | 0.00 | 0.00 | 1.440 | 0.000 | 0.00 | 3.3 |
| 0.5 | 2.10 | 2.07 | 2.06 | 0.00 | 0.00 | 0.00 | 0.00 | 0.00 | 1.441 | 0.000 | 0.00 | 3.3 |
| 1.0 | 2.11 | 2.08 | 2.06 | 0.00 | 0.00 | 0.00 | 0.00 | 0.00 | 1.443 | 0.000 | 0.00 | 3.3 |
| 1.5 | 2.12 | 2.09 | 2.07 | 0.00 | 0.00 | 0.00 | 0.00 | 0.00 | 1.447 | 0.000 | 0.00 | 3.3 |
| 2.0 | 2.14 | 2.10 | 2.08 | 0.00 | 0.00 | 0.00 | 0.00 | 0.00 | 1.452 | 0.000 | 0.00 | 3.4 |
| 2.5 | 2.17 | 2.13 | 2.10 | 0.00 | 0.00 | 0.00 | 0.00 | 0.00 | 1.460 | 0.000 | 0.00 | 3.5 |
| 2.9 | 2.20 | 2.15 | 2.12 | 0.00 | 0.00 | 0.00 | 0.00 | 0.00 | 1.469 | 0.000 | 0.00 | 3.6 |
| 3.0 | 2.21 | 2.16 | 2.13 | 0.00 | 0.00 | 0.00 | 0.00 | 0.00 | 1.472 | 0.000 | 0.00 | 3.6 |
| 3.1 | 2.22 | 2.17 | 2.13 | 0.00 | 0.00 | 0.00 | 0.00 | 0.00 | 1.474 | 0.000 | 0.00 | 3.7 |
| 3.2 | 2.24 | 2.17 | 2.14 | 0.00 | 0.00 | 0.00 | 0.00 | 0.00 | 1.478 | 0.000 | 0.00 | 3.7 |
| 3.3 | 2.25 | 2.18 | 2.14 | 0.00 | 0.00 | 0.00 | 0.00 | 0.00 | 1.481 | 0.000 | 0.00 | 3.8 |
| 3.4 | 2.27 | 2.20 | 2.15 | 0.00 | 0.00 | 0.00 | 0.00 | 0.00 | 1.485 | 0.000 | 0.00 | 3.8 |
| 3.5 | 2.29 | 2.21 | 2.16 | 0.00 | 0.00 | 0.00 | 0.00 | 0.00 | 1.490 | 0.000 | 0.00 | 3.9 |
| 3.6 | 2.32 | 2.22 | 2.17 | 0.00 | 0.00 | 0.00 | 0.00 | 0.00 | 1.495 | 0.000 | 0.00 | 3.9 |
| 3.7 | 2.35 | 2.24 | 2.18 | 0.00 | 0.00 | 0.00 | 0.00 | 0.00 | 1.501 | 0.000 | 0.00 | 4.0 |
| 3.8 | 2.40 | 2.25 | 2.18 | 0.00 | 0.00 | 0.00 | 0.00 | 0.00 | 1.510 | 0.000 | 0.00 | 4.1 |
| 3.9 | 2.48 | 2.27 | 2.19 | -0.01 | 0.00 | 0.00 | 0.00 | 0.00 | 1.522 | 0.000 | 0.00 | 4.3 |
| 4.0 | 2.66 | 2.31 | 2.20 | -0.01 | 0.01 | 0.00 | 0.00 | 0.00 | 1.546 | 0.002 | 0.07 | 4.6 |
| 4.1 | 3.04 | 2.36 | 2.22 | -0.01 | 0.37 | 0.03 | 0.00 | 0.00 | 1.594 | 0.042 | 1.73 | 5.3 |
| 4.2 | 2.49 | 2.34 | 2.23 | -0.01 | 1.32 | 0.11 | 0.00 | 0.00 | 1.542 | 0.155 | 6.60 | 5.4 |
| 4.3 | 1.48 | 2.29 | 2.24 | -0.01 | 0.67 | 0.06 | 0.00 | 0.00 | 1.417 | 0.085 | 3.70 | 3.6 |
| 4.4 | 1.81 | 2.36 | 2.26 | -0.01 | 0.05 | 0.00 | 0.00 | 0.00 | 1.463 | 0.006 | 0.27 | 3.5 |
| 4.5 | 2.08 | 2.44 | 2.28 | -0.01 | 0.03 | 0.00 | 0.00 | 0.00 | 1.505 | 0.004 | 0.19 | 4.1 |
| 4.6 | 2.15 | 2.55 | 2.30 | -0.02 | 0.08 | 0.01 | 0.00 | 0.00 | 1.527 | 0.010 | 0.46 | 4.4 |
| 4.7 | 2.22 | 2.81 | 2.32 | -0.04 | 0.04 | 0.08 | 0.00 | 0.00 | 1.566 | 0.013 | 0.60 | 4.9 |
| 4.8 | 2.37 | 3.04 | 2.36 | -0.04 | 0.09 | 0.73 | 0.01 | -0.04 | 1.611 | 0.085 | 4.13 | 5.7 |
| 4.9 | 2.46 | 2.12 | 2.39 | 0.00 | 0.28 | 1.23 | 0.02 | -0.07 | 1.534 | 0.166 | 8.26 | 5.4 |
| 5.0 | 2.25 | 1.63 | 2.42 | 0.03 | 0.49 | 0.45 | 0.04 | -0.04 | 1.453 | 0.111 | 5.64 | 3.8 |
| 5.1 | 2.18 | 1.98 | 2.48 | 0.02 | 0.35 | 0.07 | 0.07 | -0.04 | 1.488 | 0.054 | 2.80 | 3.9 |
| 5.2 | 2.04 | 2.24 | 2.54 | 0.06 | 0.47 | 0.07 | 0.09 | -0.03 | 1.509 | 0.070 | 3.67 | 4.3 |
| 5.3 | 1.89 | 2.47 | 2.68 | 0.07 | 0.19 | 0.31 | 0.29 | 0.03 | 1.535 | 0.086 | 4.61 | 4.6 |
| 5.4 | 2.03 | 2.11 | 2.36 | 0.01 | 0.08 | 0.61 | 0.55 | 0.07 | 1.479 | 0.139 | 7.60 | 4.1 |
| 5.5 | 2.11 | 1.92 | 2.18 | -0.03 | 0.04 | 0.21 | 0.24 | 0.04 | 1.440 | 0.056 | 3.11 | 3.3 |
| 5.6 | 2.19 | 2.14 | 2.37 | -0.06 | 0.03 | 0.07 | 0.14 | 0.01 | 1.496 | 0.027 | 1.54 | 4.0 |
| 5.7 | 2.28 | 2.29 | 2.48 | -0.03 | 0.04 | 0.09 | 0.23 | -0.07 | 1.534 | 0.039 | 2.26 | 4.5 |
| 5.8 | 2.37 | 2.48 | 2.48 | 0.04 | 0.12 | 0.21 | 0.40 | -0.04 | 1.565 | 0.078 | 4.58 | 5.0 |
| 5.9 | 2.31 | 2.39 | 2.31 | 0.02 | 0.27 | 0.58 | 0.47 | -0.01 | 1.534 | 0.144 | 8.59 | 4.8 |
| 6.0 | 2.17 | 1.98 | 2.21 | 0.05 | 0.17 | 0.48 | 0.35 | -0.02 | 1.460 | 0.113 | 6.87 | 3.8 |
| 6.1 | 2.30 | 2.06 | 2.28 | 0.06 | 0.06 | 0.23 | 0.28 | 0.01 | 1.489 | 0.063 | 3.90 | 3.9 |
| 6.2 | 2.44 | 2.09 | 2.29 | 0.05 | 0.17 | 0.24 | 0.35 | 0.09 | 1.510 | 0.085 | 5.31 | 4.3 |
| 6.3 | 2.31 | 2.08 | 2.18 | -0.06 | 0.37 | 0.13 | 0.24 | 0.09 | 1.483 | 0.082 | 5.27 | 3.9 |
| 6.4 | 2.16 | 2.21 | 2.37 | -0.08 | 0.18 | 0.04 | 0.17 | -0.01 | 1.500 | 0.043 | 2.81 | 4.0 |
| 6.5 | 2.35 | 2.35 | 2.37 | -0.03 | 0.11 | 0.07 | 0.29 | -0.06 | 1.535 | 0.050 | 3.32 | 4.5 |
| 6.6 | 2.37 | 2.47 | 2.39 | 0.03 | 0.27 | 0.16 | 0.26 | -0.04 | 1.555 | 0.074 | 4.97 | 4.8 |
| 6.7 | 2.24 | 2.42 | 2.38 | 0.03 | 0.21 | 0.38 | 0.34 | 0.03 | 1.535 | 0.101 | 6.84 | 4.6 |
| 6.8 | 2.34 | 2.28 | 2.37 | -0.04 | 0.11 | 0.26 | 0.29 | 0.03 | 1.529 | 0.072 | 4.98 | 4.5 |
| 6.9 | 2.43 | 2.49 | 2.42 | -0.07 | 0.19 | 0.27 | 0.30 | -0.04 | 1.566 | 0.081 | 5.67 | 5.0 |
| 7.0 | 2.41 | 2.40 | 2.47 | 0.04 | 0.22 | 0.52 | 0.37 | -0.10 | 1.561 | 0.118 | 8.39 | 5.0 |
| 7.1 | 2.41 | 2.20 | 2.43 | 0.07 | 0.24 | 0.42 | 0.47 | 0.01 | 1.537 | 0.122 | 8.80 | 4.7 |
| 7.2 | 2.39 | 2.28 | 2.30 | 0.02 | 0.19 | 0.30 | 0.43 | -0.01 | 1.527 | 0.101 | 7.35 | 4.5 |
| 7.3 | 2.53 | 2.34 | 2.41 | 0.07 | 0.18 | 0.40 | 0.32 | 0.01 | 1.560 | 0.097 | 7.18 | 4.9 |
| 7.4 | 2.55 | 2.17 | 2.49 | 0.04 | 0.30 | 0.38 | 0.49 | 0.08 | 1.556 | 0.126 | 9.47 | 5.0 |
| 7.5 | 2.55 | 2.26 | 2.27 | -0.02 | 0.34 | 0.21 | 0.58 | 0.07 | 1.542 | 0.122 | 9.30 | 4.8 |
| 7.6 | 2.57 | 2.37 | 2.24 | -0.07 | 0.44 | 0.26 | 0.35 | 0.04 | 1.552 | 0.113 | 8.68 | 4.9 |
| 7.7 | 2.44 | 2.39 | 2.38 | -0.07 | 0.55 | 0.33 | 0.37 | -0.03 | 1.556 | 0.133 | 10.38 | 5.0 |
| 7.8 | 2.31 | 2.35 | 2.39 | 0.02 | 0.45 | 0.33 | 0.37 | -0.06 | 1.537 | 0.125 | 9.85 | 4.7 |
| 7.9 | 2.35 | 2.37 | 2.43 | 0.03 | 0.32 | 0.26 | 0.44 | 0.02 | 1.548 | 0.110 | 8.82 | 4.8 |
| 8.0 | 2.46 | 2.51 | 2.40 | -0.01 | 0.32 | 0.26 | 0.42 | 0.04 | 1.571 | 0.106 | 8.61 | 5.1 |
| 8.1 | 2.49 | 2.58 | 2.44 | -0.06 | 0.39 | 0.41 | 0.48 | 0.03 | 1.588 | 0.135 | 11.06 | 5.4 |
| 8.2 | 2.45 | 2.45 | 2.35 | -0.07 | 0.45 | 0.53 | 0.45 | -0.02 | 1.562 | 0.153 | 12.69 | 5.1 |
| 8.3 | 2.40 | 2.38 | 2.47 | -0.07 | 0.38 | 0.40 | 0.36 | -0.07 | 1.559 | 0.121 | 10.21 | 5.0 |
| 8.4 | 2.46 | 2.50 | 2.55 | 0.01 | 0.36 | 0.37 | 0.51 | -0.12 | 1.588 | 0.130 | 11.08 | 5.4 |
| 8.5 | 2.49 | 2.53 | 2.47 | 0.06 | 0.33 | 0.43 | 0.56 | -0.07 | 1.585 | 0.140 | 12.05 | 5.4 |
| 8.6 | 2.59 | 2.59 | 2.47 | 0.08 | 0.35 | 0.42 | 0.55 | -0.05 | 1.602 | 0.138 | 12.00 | 5.6 |
| 8.7 | 2.62 | 2.68 | 2.42 | 0.11 | 0.42 | 0.57 | 0.59 | 0.03 | 1.612 | 0.163 | 14.39 | 5.9 |
| 8.8 | 2.65 | 2.55 | 2.40 | 0.02 | 0.46 | 0.71 | 0.49 | 0.09 | 1.601 | 0.173 | 15.46 | 5.8 |
| 8.9 | 2.64 | 2.46 | 2.52 | -0.04 | 0.57 | 0.66 | 0.48 | 0.05 | 1.603 | 0.177 | 16.00 | 5.8 |
| 9.0 | 2.55 | 2.46 | 2.59 | -0.06 | 0.55 | 0.59 | 0.56 | -0.05 | 1.601 | 0.178 | 16.20 | 5.8 |
| 9.1 | 2.59 | 2.53 | 2.56 | 0.05 | 0.53 | 0.59 | 0.66 | -0.07 | 1.610 | 0.185 | 17.04 | 5.9 |
| 9.2 | 2.58 | 2.55 | 2.49 | 0.08 | 0.57 | 0.63 | 0.68 | 0.01 | 1.605 | 0.195 | 18.20 | 5.9 |
| 9.3 | 2.56 | 2.59 | 2.46 | 0.04 | 0.48 | 0.66 | 0.58 | 0.07 | 1.602 | 0.180 | 16.95 | 5.8 |
| 9.4 | 2.74 | 2.58 | 2.61 | -0.04 | 0.43 | 0.80 | 0.58 | 0.06 | 1.635 | 0.184 | 17.51 | 6.3 |
| 9.5 | 2.90 | 2.45 | 2.63 | -0.04 | 0.60 | 0.76 | 0.69 | -0.03 | 1.644 | 0.207 | 19.96 | 6.5 |
| 9.6 | 2.83 | 2.53 | 2.63 | 0.02 | 0.85 | 0.72 | 0.69 | -0.03 | 1.649 | 0.228 | 22.22 | 6.7 |
| 9.7 | 2.64 | 2.50 | 2.71 | 0.03 | 0.86 | 0.75 | 0.77 | -0.02 | 1.636 | 0.242 | 23.78 | 6.6 |
| 9.8 | 2.62 | 2.63 | 2.71 | 0.07 | 0.76 | 0.67 | 0.89 | 0.02 | 1.646 | 0.235 | 23.34 | 6.7 |
| 9.9 | 2.69 | 2.74 | 2.64 | 0.02 | 0.74 | 0.86 | 1.00 | 0.07 | 1.660 | 0.261 | 26.15 | 7.1 |
| 10.0 | 2.80 | 2.69 | 2.58 | -0.02 | 0.78 | 1.01 | 0.98 | 0.07 | 1.663 | 0.276 | 28.00 | 7.2 |
| 10.1 | 2.83 | 2.63 | 2.62 | -0.07 | 0.99 | 1.15 | 1.03 | 0.04 | 1.671 | 0.316 | 32.33 | 7.6 |
| 10.2 | 2.64 | 2.39 | 2.55 | -0.07 | 1.06 | 1.21 | 1.21 | -0.04 | 1.629 | 0.355 | 36.75 | 7.4 |
| 10.3 | 2.62 | 2.29 | 2.29 | 0.02 | 0.93 | 1.06 | 1.10 | -0.04 | 1.584 | 0.326 | 34.06 | 6.6 |
| 10.4 | 2.72 | 2.33 | 2.45 | 0.01 | 0.99 | 0.95 | 0.93 | 0.00 | 1.609 | 0.296 | 31.21 | 6.7 |
| 10.5 | 2.71 | 2.48 | 2.56 | 0.03 | 1.08 | 0.97 | 1.08 | -0.02 | 1.639 | 0.318 | 33.82 | 7.2 |
| 10.6 | 2.69 | 2.46 | 2.48 | 0.06 | 1.17 | 1.09 | 1.21 | 0.03 | 1.633 | 0.354 | 38.06 | 7.5 |
| 10.7 | 2.60 | 2.49 | 2.38 | 0.01 | 1.22 | 1.13 | 1.19 | 0.11 | 1.620 | 0.366 | 39.64 | 7.4 |
| 10.8 | 2.55 | 2.43 | 2.38 | -0.09 | 1.23 | 1.35 | 1.18 | 0.06 | 1.614 | 0.388 | 42.53 | 7.6 |
| 10.9 | 2.48 | 2.11 | 2.40 | -0.06 | 1.24 | 1.37 | 1.25 | -0.04 | 1.581 | 0.407 | 44.96 | 7.4 |
| 11.0 | 2.46 | 2.04 | 2.28 | 0.00 | 1.18 | 1.09 | 1.35 | -0.01 | 1.553 | 0.388 | 43.23 | 6.9 |
| 11.1 | 2.51 | 2.20 | 2.18 | -0.04 | 1.16 | 1.00 | 1.29 | 0.02 | 1.560 | 0.369 | 41.51 | 6.8 |
| 11.2 | 2.56 | 2.31 | 2.13 | -0.05 | 1.25 | 1.07 | 1.23 | -0.03 | 1.573 | 0.376 | 42.69 | 7.0 |
| 11.3 | 2.50 | 2.32 | 2.18 | -0.02 | 1.30 | 1.19 | 1.18 | -0.05 | 1.575 | 0.388 | 44.46 | 7.1 |
| 11.4 | 2.55 | 2.22 | 2.18 | 0.04 | 1.34 | 1.29 | 1.23 | -0.02 | 1.575 | 0.408 | 47.14 | 7.3 |
| 11.5 | 2.46 | 2.11 | 2.10 | 0.00 | 1.51 | 1.25 | 1.24 | 0.04 | 1.552 | 0.430 | 50.11 | 7.3 |
| 11.6 | 2.26 | 2.06 | 2.08 | -0.05 | 1.47 | 1.20 | 1.13 | 0.00 | 1.520 | 0.417 | 48.98 | 6.8 |
| 11.7 | 2.27 | 2.08 | 2.19 | -0.02 | 1.38 | 1.14 | 1.11 | -0.04 | 1.528 | 0.396 | 46.91 | 6.7 |
| 11.8 | 2.27 | 2.13 | 2.23 | 0.01 | 1.43 | 1.12 | 1.18 | -0.01 | 1.540 | 0.403 | 48.25 | 6.9 |
| 11.9 | 2.19 | 2.14 | 2.23 | -0.01 | 1.44 | 1.20 | 1.23 | 0.01 | 1.537 | 0.419 | 50.58 | 7.0 |
| 12.0 | 2.16 | 2.05 | 2.20 | -0.04 | 1.37 | 1.17 | 1.28 | 0.00 | 1.521 | 0.419 | 50.91 | 6.8 |
| 12.1 | 2.19 | 2.10 | 2.18 | -0.03 | 1.37 | 1.11 | 1.30 | -0.04 | 1.525 | 0.413 | 50.62 | 6.8 |
| 12.2 | 2.19 | 2.16 | 2.17 | -0.01 | 1.38 | 1.14 | 1.34 | -0.02 | 1.533 | 0.420 | 51.99 | 7.0 |
| 12.3 | 2.17 | 2.19 | 2.11 | -0.04 | 1.41 | 1.21 | 1.39 | -0.03 | 1.532 | 0.437 | 54.47 | 7.2 |
| 12.4 | 2.12 | 2.12 | 2.03 | -0.03 | 1.45 | 1.28 | 1.40 | -0.09 | 1.516 | 0.454 | 57.10 | 7.2 |
| 12.5 | 2.01 | 2.11 | 1.98 | 0.04 | 1.41 | 1.24 | 1.31 | -0.07 | 1.493 | 0.443 | 56.07 | 6.9 |
| 12.6 | 2.04 | 2.15 | 2.08 | 0.03 | 1.27 | 1.29 | 1.29 | -0.03 | 1.508 | 0.426 | 54.41 | 6.8 |
| 12.7 | 2.16 | 2.14 | 2.07 | 0.03 | 1.31 | 1.40 | 1.45 | -0.05 | 1.527 | 0.455 | 58.52 | 7.4 |
| 12.8 | 2.12 | 1.96 | 1.89 | 0.04 | 1.41 | 1.50 | 1.42 | -0.03 | 1.492 | 0.483 | 62.68 | 7.4 |
| 12.9 | 2.03 | 1.82 | 1.95 | 0.04 | 1.38 | 1.34 | 1.30 | -0.03 | 1.464 | 0.456 | 59.67 | 6.8 |
| 13.0 | 2.05 | 1.92 | 2.00 | 0.06 | 1.28 | 1.24 | 1.37 | -0.02 | 1.477 | 0.438 | 57.75 | 6.6 |
| 13.1 | 2.17 | 1.95 | 1.96 | 0.06 | 1.26 | 1.31 | 1.39 | 0.02 | 1.490 | 0.442 | 58.68 | 6.8 |
| 13.2 | 2.24 | 1.88 | 1.99 | 0.03 | 1.36 | 1.30 | 1.39 | 0.04 | 1.497 | 0.451 | 60.29 | 7.0 |
| 13.3 | 2.22 | 1.89 | 1.99 | -0.01 | 1.44 | 1.25 | 1.48 | 0.02 | 1.499 | 0.463 | 62.47 | 7.2 |
| 13.4 | 2.21 | 1.93 | 1.91 | -0.01 | 1.47 | 1.23 | 1.53 | -0.01 | 1.496 | 0.471 | 64.00 | 7.3 |
| 13.5 | 2.23 | 1.99 | 1.83 | 0.00 | 1.53 | 1.24 | 1.53 | -0.04 | 1.500 | 0.479 | 65.54 | 7.4 |
| 13.6 | 2.23 | 2.03 | 1.80 | 0.04 | 1.66 | 1.34 | 1.49 | -0.04 | 1.505 | 0.498 | 68.62 | 7.7 |
| 13.7 | 2.12 | 1.95 | 1.79 | 0.05 | 1.78 | 1.43 | 1.50 | -0.01 | 1.493 | 0.525 | 72.96 | 8.0 |
| 13.8 | 1.92 | 1.88 | 1.76 | 0.05 | 1.85 | 1.42 | 1.53 | 0.01 | 1.467 | 0.546 | 76.31 | 8.1 |
| 14.0 | 1.88 | 1.85 | 1.65 | 0.00 | 1.60 | 1.44 | 1.45 | 0.04 | 1.437 | 0.520 | 73.79 | 7.4 |
| 14.5 | 1.77 | 1.78 | 1.49 | 0.01 | 1.49 | 1.33 | 1.44 | 0.04 | 1.393 | 0.510 | 74.95 | 7.0 |
| 15.0 | 1.77 | 1.83 | 1.68 | -0.01 | 1.77 | 1.51 | 1.24 | -0.01 | 1.428 | 0.528 | 80.31 | 7.5 |
| 15.5 | 1.70 | 1.61 | 1.53 | 0.03 | 1.72 | 1.61 | 1.38 | -0.04 | 1.390 | 0.565 | 88.73 | 7.8 |
| 16.0 | 1.33 | 1.33 | 1.47 | 0.01 | 1.92 | 1.48 | 1.30 | 0.05 | 1.316 | 0.594 | 96.34 | 8.0 |
| 16.5 | 1.44 | 1.44 | 1.39 | 0.02 | 1.69 | 1.36 | 1.33 | 0.02 | 1.316 | 0.555 | 92.78 | 7.2 |
| 17.0 | 1.22 | 1.25 | 1.28 | 0.03 | 1.71 | 1.51 | 1.38 | 0.03 | 1.271 | 0.604 | 104.03 | 7.9 |
| 17.5 | 1.18 | 1.27 | 1.47 | 0.02 | 1.82 | 1.39 | 1.28 | 0.01 | 1.284 | 0.582 | 103.22 | 7.6 |
| 18.0 | 0.73 | 1.25 | 1.46 | -0.05 | 1.95 | 1.33 | 1.43 | 0.01 | 1.244 | 0.631 | 115.07 | 8.8 |
| 18.5 | 0.86 | 1.45 | 1.38 | -0.03 | 1.55 | 1.35 | 1.47 | -0.03 | 1.253 | 0.582 | 109.04 | 7.7 |
| 19.0 | 0.86 | 1.43 | 1.32 | -0.01 | 1.47 | 1.58 | 1.61 | -0.02 | 1.258 | 0.618 | 118.93 | 8.4 |
| 19.5 | 0.75 | 1.27 | 1.09 | 0.01 | 1.38 | 1.73 | 1.62 | 0.02 | 1.209 | 0.651 | 128.71 | 9.0 |
| 20.0 | 0.76 | 1.06 | 1.06 | 0.05 | 1.44 | 1.82 | 1.64 | 0.02 | 1.195 | 0.685 | 138.77 | 9.7 |
| 20.5 | 0.74 | 0.81 | 0.89 | -0.03 | 1.29 | 1.78 | 1.68 | 0.08 | 1.138 | 0.695 | 144.35 | 9.9 |
| 21.0 | 0.76 | 0.56 | 0.68 | -0.04 | 1.42 | 1.65 | 1.64 | -0.01 | 1.089 | 0.720 | 153.21 | 10.8 |
| 21.5 | 0.55 | 0.51 | 0.57 | 0.02 | 1.52 | 1.62 | 1.68 | 0.01 | 1.058 | 0.758 | 165.26 | 12.0 |
| 22.0 | 0.41 | 0.23 | 0.39 | 0.03 | 1.40 | 1.58 | 1.57 | 0.05 | 0.973 | 0.777 | 173.35 | 13.5 |
| 22.5 | 0.24 | 0.16 | 0.18 | -0.02 | 1.36 | 1.28 | 1.42 | 0.03 | 0.882 | 0.765 | 174.35 | 14.5 |
| 23.0 | 0.23 | 0.13 | 0.22 | -0.04 | 1.15 | 1.15 | 1.21 | 0.01 | 0.830 | 0.705 | 164.29 | 13.7 |
| 23.5 | 0.25 | 0.23 | 0.17 | -0.02 | 0.95 | 1.02 | 1.09 | -0.03 | 0.794 | 0.644 | 153.33 | 12.6 |
| 24.0 | 0.24 | 0.18 | 0.19 | -0.02 | 1.05 | 0.97 | 0.94 | -0.01 | 0.779 | 0.632 | 153.79 | 12.6 |
| 24.5 | 0.17 | 0.19 | 0.19 | 0.00 | 0.85 | 0.81 | 0.85 | -0.04 | 0.721 | 0.580 | 144.09 | 12.6 |
| 25.0 | 0.17 | 0.25 | 0.20 | -0.01 | 0.78 | 0.73 | 0.77 | -0.01 | 0.705 | 0.539 | 136.62 | 11.8 |

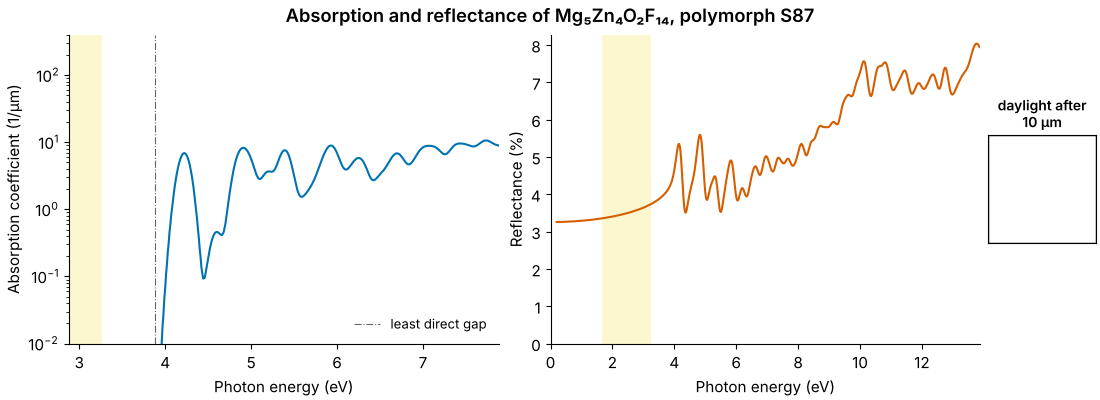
The absorption coefficient of the mean permittivity (left), and the reflectance face on as a mean over polarisations, smoothed by 0.05 eV (middle), moved up by 1.42 eV to HSE06's gap. Yellow marks the visible range. The square is the colour of daylight after 10 µm of the crystal, with no loss to reflection.

Daylight that has passed 10 µm of the crystal has the CIELAB coordinates L* 100, a* 0, b* 0, which is colourless. With no shift it has L* 99, a* -26, b* 87, which is yellow. Daylight and the eye are the CIE's standards, D65 and the observer of 1931. Excitons, which are left out, absorb below the gap, and so could colour it.

These are the most prominent peaks of the mean ε₂ between bands below 14 eV, after smoothing by 0.1 eV. The shares are those of the transitions within 0.25 eV of each, by the shells on which they start and end.

| Energy (eV) | ε₂ | Largest shares |
| --- | --- | --- |
| 4.22 | 0.28 | O p → Zn s 29%, Zn d → Zn s 16% and O p → O s 10% |
| 4.92 | 0.36 | O p → Zn s 24% and Zn d → Zn s 16% |
| 5.92 | 0.34 | O p → Zn s 22%, Zn d → Zn s 14% and O p → O p 9% |

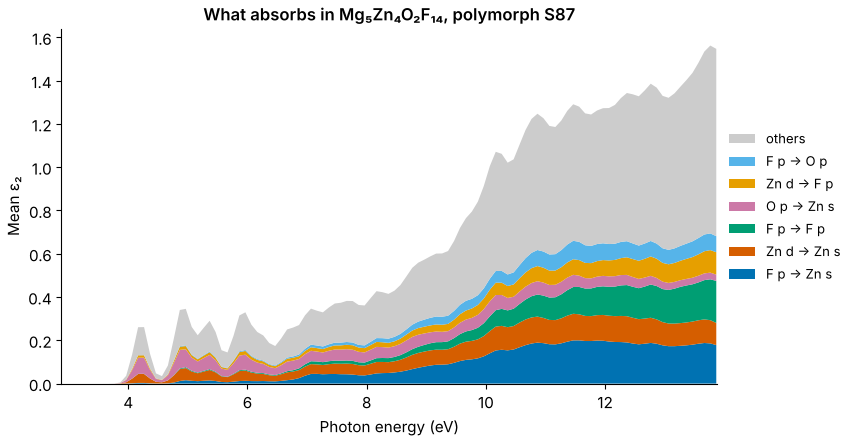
The mean ε₂, moved up by 1.42 eV to HSE06's gap, smoothed by 0.1 eV and split by the shells on which its transitions start and end. The shares are those at the coarser mesh's points, by the states' weights in the atoms' spheres.

#### Energy loss and films

A fast electron loses energy in proportion to −Im(1/ε), which peaks at a plasmon, where ε₁ passes through zero. A peak at which ε₁ stays far from zero comes from transitions between bands, and the main plasmon can lie above the range shown. Local fields, which are left out, move such peaks, and transitions above 30 eV count here only by their static part. The curve is highest near the end of its range, and isn't reliable there, since local fields can damp such a rise strongly and the calculated bands are running out.

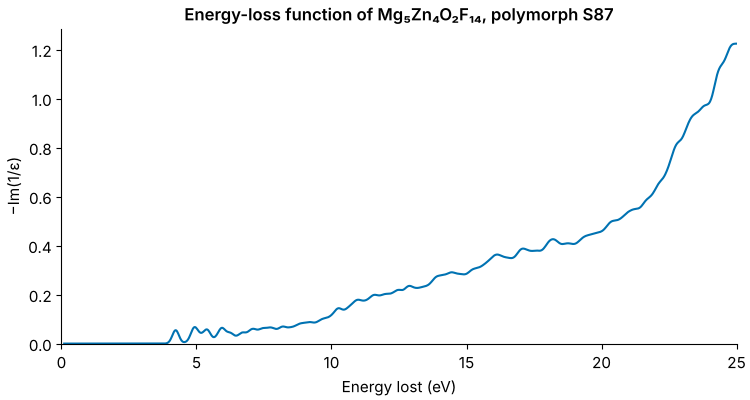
The loss function of the mean permittivity, as fast electrons would see it at small angles, moved up by 1.42 eV to HSE06's gap, smoothed by 0.1 eV.

A free-standing film of thickness d passes the share |(1 − r²) e^(iδ) / (1 − r² e^(2iδ))|² of the light, with r = (√ε − 1)/(√ε + 1) and δ = 2π √ε d/λ. The table gives it in %, for the mean permittivity.

| Wavelength (nm) | 50 nm | 200 nm | 1000 nm |
| --- | --- | --- | --- |
| 193 | 82.1 | 55.0 | 6.1 |
| 248 | 68.1 | 29.5 | 0.3 |
| 355 | 86.5 | 89.3 | 87.1 |
| 405 | 88.4 | 86.6 | 91.6 |
| 486 | 91.0 | 94.9 | 100.0 |
| 589 | 93.3 | 100.0 | 99.4 |
| 656 | 94.4 | 98.2 | 88.0 |
| 1064 | 97.6 | 87.8 | 92.1 |
| 1550 | 98.9 | 89.4 | 97.5 |
| 2500 | 99.5 | 94.2 | 97.1 |

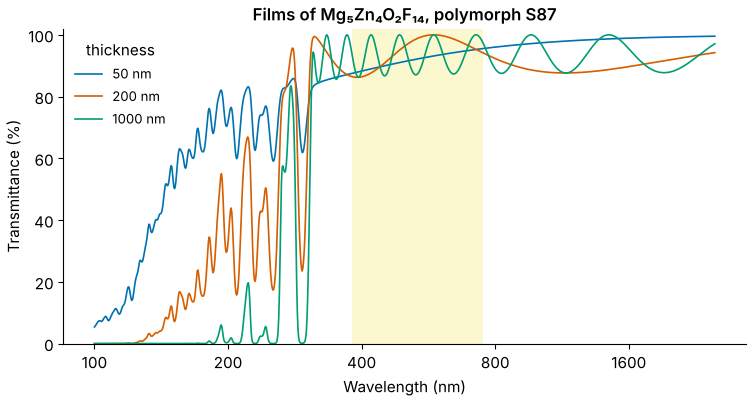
The transmittance of free-standing films of fine grains, with their interference fringes, moved up by 1.42 eV to HSE06's gap. Yellow marks the visible range.

#### Refractive index

Under the gap the principal indices are the roots of the tensor's eigenvalues, and the birefringence is the greatest less the least. The lattice's part, which lowers the index in the infrared, is left out.

| Wavelength (nm) | Least | Middle | Greatest | Mean | Birefringence |
| --- | --- | --- | --- | --- | --- |
| 355 | 1.469 | 1.485 | 1.513 | 1.489 | 0.044 |
| 405 | 1.459 | 1.471 | 1.490 | 1.473 | 0.030 |
| 486 | 1.450 | 1.459 | 1.474 | 1.461 | 0.024 |
| 589 | 1.444 | 1.452 | 1.465 | 1.454 | 0.021 |
| 656 | 1.442 | 1.449 | 1.462 | 1.451 | 0.020 |
| 1064 | 1.436 | 1.442 | 1.454 | 1.444 | 0.018 |
| 1550 | 1.435 | 1.440 | 1.452 | 1.442 | 0.017 |
| 2500 | 1.434 | 1.439 | 1.451 | 1.441 | 0.017 |
| 5000 | 1.433 | 1.438 | 1.450 | 1.440 | 0.017 |

The Abbe number is (n₅₈₉ − 1)/(n₄₈₆ − n₆₅₆) = 0.4537/0.01022 = 44. Infrared phonons and excitons, which are missing, would both lower it.

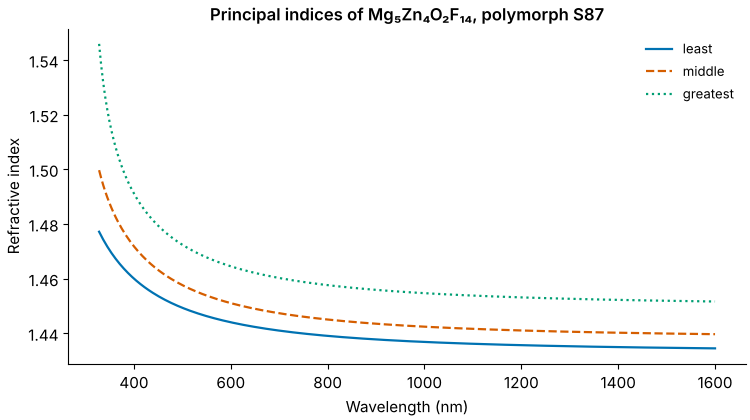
The three principal refractive indices where the crystal doesn't absorb by direct transitions, moved up by 1.42 eV to HSE06's gap. The lattice's part is left out.

Up to 2.91 eV the mean permittivity fits Sellmeier's form n² = 1.7497 + 0.3247 λ²/(λ² − 0.03719), with λ in µm, and misses by 7.4e-05 as a root mean square. From it come the group index, n − λ dn/dλ, and the dispersion of the group velocity, λ³/(2πc²) d²n/dλ². The lattice's part, which turns the dispersion negative in the infrared, is left out.

| Wavelength (nm) | Index | Group index | Dispersion (fs²/mm) |
| --- | --- | --- | --- |
| 486 | 1.461 | 1.511 | 158 |
| 589 | 1.454 | 1.484 | 108 |
| 656 | 1.451 | 1.474 | 91 |
| 1064 | 1.444 | 1.452 | 47 |
| 1550 | 1.442 | 1.446 | 30 |
| 2500 | 1.441 | 1.442 | 18 |

#### Excitons

The band structure's run gave the edges' curvatures along x, y and z, as inverse masses in units of the free electron's: 2.016, 0.420, 0.000 for holes and 2.562, 2.352, 0.052 for electrons. Their means are 0.812 and 1.655, so the reduced mass is μ = 1/(0.812 + 1.655) = 0.405. With the electronic permittivity ε = 2.07, the hydrogen model binds an exciton by 13.606 eV × μ/ε² = 1281 meV, at a radius of 0.529 Å × ε/μ = 2.7 Å. That radius is under 8 Å, the least at which the model is trusted here, so the number only says that the exciton is tightly bound.

#### As a solar absorber

A film of thickness d with a mirror behind it absorbs the share 1 − exp(−2αd) of each energy in the standard spectrum AM1.5G (ASTM G173, 1000 W/m²), which gives its short-circuit current J. Its dark current is taken as the emission of a perfect absorber with its gap of 3.8793 eV, without spin–orbit coupling, at 300 K: J₀ = 2πq (kT)³ (x² + 2x + 2) exp(−x)/(h³c²) = 4.23e-59 mA/cm², with q the electron's charge and x the gap over kT. So a weak edge lowers the current, and isn't allowed to raise the open-circuit voltage, V = kT ln(J/J₀ + 1)/q. The efficiency is the greatest power on the diode's curve, J × V × the fill factor, over the sunlight's. All the sunlight above the gap would give 0.0 mA/cm² and 0.1%, which is Shockley and Queisser's limit. Defects, reflection and transport are left out.

| Thickness (nm) | J (mA/cm²) | Share of the light above the gap (%) | V (V) | Fill factor | Efficiency (%) |
| --- | --- | --- | --- | --- | --- |
| 50 | 0.00 | 1 | 3.257 | 0.954 | 0.0 |
| 100 | 0.00 | 1 | 3.274 | 0.954 | 0.0 |
| 200 | 0.00 | 2 | 3.290 | 0.954 | 0.0 |
| 500 | 0.00 | 4 | 3.308 | 0.955 | 0.0 |
| 1000 | 0.00 | 7 | 3.321 | 0.955 | 0.0 |
| 2000 | 0.00 | 11 | 3.331 | 0.955 | 0.0 |
| 5000 | 0.01 | 17 | 3.343 | 0.955 | 0.0 |

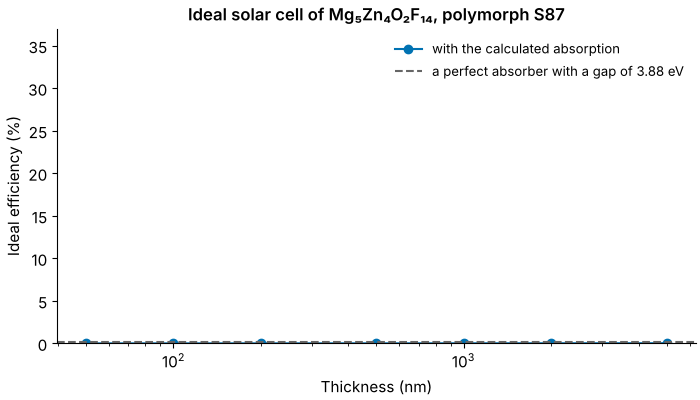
An ideal solar cell's efficiency against the film's thickness, with two passes of the light and a perfect absorber's dark current.

#### Error bars

Each value was found again from the coarser mesh's spectrum, and with the gap raised by its own error bar. Its error bar is the root of the sum of the two changes' squares. That covers the sampling of the Brillouin zone alone. The last column has each value with r²SCAN+rVV10's own gap, and so shows how much it hangs on the functional. Neither covers excitons, local fields or the lattice's motion.

|  | Finer mesh | Coarser mesh | Gap raised by its error bar | ± | With no shift |
| --- | --- | --- | --- | --- | --- |
| Mean electronic permittivity after the shift | 2.074 | 2.072 | 2.074 | 0.002 | 2.210 |
| Least principal permittivity | 2.054 | 2.054 | 2.053 | 0.000 | 2.180 |
| Greatest principal permittivity | 2.102 | 2.097 | 2.101 | 0.005 | 2.247 |
| Mean index at 589 nm | 1.4537 | 1.4527 | 1.4536 | 0.0010 | 1.5181 |
| Birefringence at 589 nm without local fields | 0.0207 | 0.0182 | 0.0206 | 0.0024 | 0.0466 |
| Abbe number | 44.4 | 45.9 | 44.4 | 1.5 | – |
| Energy at which absorption first reaches 1 per µm (eV) | 4.078 | 4.323 | 4.082 | 0.245 | 2.681 |
| Absorption 0.5 eV above the least direct gap (1/µm) | 0.53 | 3.86 | 0.53 | 3.33 | 0.35 |
| Absorption 1 eV above the least direct gap (1/µm) | 7.92 | 0.51 | 7.94 | 7.42 | 5.55 |
| Ideal solar efficiency of a 500 nm film (%) | 0.01 | 0.00 | 0.00 | 0.01 | 6.05 |
| Ideal solar efficiency of a 2 µm film (%) | 0.01 | 0.00 | 0.01 | 0.01 | 8.32 |
| Solar limit of a perfect absorber with the same gap (%) | 0.12 | 0.12 | 0.11 | 0.01 | 13.25 |
| Reflectance at 589 nm (%) | 3.42 | 3.41 | 3.42 | 0.01 | 4.23 |

The error bar of HSE06's gaps is the 0.0038 eV between its two meshes, and covers the mesh alone.

#### Limits

The shift rests on HSE06. Another hybrid can give another gap, which the error bars don't cover.

The exciton's radius is too small for the hydrogen model, so its binding is only a rough size.

Local fields differ between the axes, so they can change the birefringence by far more than its error bar here. A self-consistent response to a field includes them, and this spectrum doesn't.

Gaussians at a few k-points give the absorption just above the edge as separate bumps, and what they spill under the least direct gap is cut from ε₂ but kept in ε₁. So the onset and any thin film's efficiency are rough.



Further known sources of error: the limited number of empty bands.

## Carrier masses of Mg5Zn4O2F14 (S87)

The bands are VASP's, in r²SCAN, with a Hubbard U where the polymorph has one.

The values are those of state S87, which stands for the polymorph.

### The bands

The cell, in Å, is the one relaxed in r²SCAN+rVV10, with 50 atoms. Tensors below are in its Cartesian frame, directions in square brackets are the nearest short multiples of its vectors, within 8°, and k-points are fractions of its reciprocal vectors.

```
    3.0826    -0.0003     0.0005
   -0.0005     9.3968    -0.0013
    1.5378     0.0187    19.2593
```

The density was found in r²SCAN without spin–orbit coupling, in VASP, with plane waves to 500 eV on an 8×3×2 mesh. rVV10, which serves the forces, is left out.

VASP printed these iterations, with the energy, its change and the residuals:

```
       N       E                     dE             d eps       ncg     rms          rms(c)
DAV:   1    -0.382180017882E+03   -0.38218E+03   -0.10004E+01 16512   0.363E+01    0.316E+00
DAV:   2    -0.381896806553E+03    0.28321E+00   -0.15761E+00 14864   0.326E+01    0.888E-01
DAV:   3    -0.381907703732E+03   -0.10897E-01   -0.20763E-01 18912   0.523E+00    0.602E-01
DAV:   4    -0.381906643514E+03    0.10602E-02   -0.20960E-02 17512   0.271E+00    0.349E-01
DAV:   5    -0.381905439536E+03    0.12040E-02   -0.77785E-03 16592   0.162E+00    0.760E-02
DAV:   6    -0.381905294421E+03    0.14512E-03   -0.23635E-03 12768   0.112E+00    0.191E-02
DAV:   7    -0.381905351065E+03   -0.56644E-04   -0.76851E-04 11656   0.252E-01    0.161E-02
DAV:   8    -0.381905345603E+03    0.54623E-05   -0.55673E-05  7472   0.162E-01
   1 F= -.38190535E+03 E0= -.38190535E+03  d E =-.141057E-14
```

Transport needs the bands' slopes within a few kT of each edge, which a uniform mesh smooths over where a valley is narrow. So the levels were found on a 14×6×2 mesh, and its spacing was then halved, up to three times, wherever a band bends sharply near an edge. That gave 149 distinct k-points, 88 of them on the uniform mesh. 7 valence and 2 conduction bands come within 1.2 eV of the edges, and BoltzTraP2 fitted each by a Fourier series that reaches 104 Å in real space. The density, the levels and the fit took 4934 s on 16 CPUs (AMD EPYC).

These are the levels in eV that VASP returned at the 93 k-points that come nearest to either edge, with the nearest first. V1 is the highest valence level and C1 the lowest conduction level.

| k | V3 | V2 | V1 | C1 | C2 |
| --- | --- | --- | --- | --- | --- |
| (0, 0, 0) | 1.1383 | 1.3152 | 1.8319 | 4.3455 | 6.3424 |
| (0, 0, 0.5) | 1.1382 | 1.3152 | 1.8319 | 4.3476 | 6.3147 |
| (0, 0, 0.25) | 1.1382 | 1.3152 | 1.8319 | 4.3465 | 6.3282 |
| (0, 0.083, 0) | 1.1247 | 1.3378 | 1.8271 | 4.3731 | 6.3203 |
| (0, 0.083, 0.25) | 1.1247 | 1.3378 | 1.8271 | 4.3741 | 6.3090 |
| (0, 0.083, 0.5) | 1.1246 | 1.3378 | 1.8271 | 4.3751 | 6.2993 |
| (0, 0.083, −0.25) | 1.1247 | 1.3377 | 1.8271 | 4.3741 | 6.3104 |
| (0, 0.167, 0.5) | 1.0887 | 1.3878 | 1.8129 | 4.4552 | 6.1946 |
| (0, 0.167, 0.25) | 1.0887 | 1.3878 | 1.8128 | 4.4542 | 6.1966 |
| (0, 0.167, −0.25) | 1.0887 | 1.3877 | 1.8128 | 4.4542 | 6.1980 |
| (0, 0.167, 0) | 1.0886 | 1.3877 | 1.8127 | 4.4532 | 6.1997 |
| (0.036, 0, 0) | 1.1404 | 1.2933 | 1.7922 | 4.3964 | 6.3696 |
| (0.036, 0, 0.25) | 1.1404 | 1.2933 | 1.7921 | 4.3973 | 6.3575 |
| (0.036, 0, 0.5) | 1.1403 | 1.2933 | 1.7921 | 4.3984 | 6.3430 |
| (0.036, 0, −0.25) | 1.1404 | 1.2933 | 1.7921 | 4.3975 | 6.3545 |
| (0, 0.25, 0) | 1.0493 | 1.4457 | 1.7900 | 4.5797 | 5.9774 |
| (0, 0.25, 0.25) | 1.0492 | 1.4457 | 1.7900 | 4.5805 | 5.9770 |
| (0, 0.25, 0.5) | 1.0493 | 1.4458 | 1.7900 | 4.5814 | 5.9772 |
| (0, 0.25, −0.25) | 1.0493 | 1.4457 | 1.7900 | 4.5805 | 5.9776 |
| (0.036, 0.083, 0) | 1.1258 | 1.3151 | 1.7881 | 4.4233 | 6.3483 |
| (0.036, 0.083, 0.25) | 1.1258 | 1.3151 | 1.7880 | 4.4242 | 6.3385 |
| (0.036, 0.083, 0.5) | 1.1258 | 1.3151 | 1.7880 | 4.4252 | 6.3279 |
| (0.036, 0.083, −0.25) | 1.1258 | 1.3151 | 1.7880 | 4.4244 | 6.3375 |
| (0.036, −0.083, 0) | 1.1259 | 1.3155 | 1.7879 | 4.4233 | 6.3481 |
| (0.036, −0.083, −0.25) | 1.1259 | 1.3155 | 1.7879 | 4.4244 | 6.3362 |
| (0.036, −0.083, 0.25) | 1.1259 | 1.3155 | 1.7878 | 4.4242 | 6.3398 |
| (0.036, −0.083, 0.5) | 1.1258 | 1.3155 | 1.7878 | 4.4252 | 6.3280 |
| (0.036, 0.167, 0) | 1.0915 | 1.3641 | 1.7755 | 4.5018 | 6.2305 |
| (0.036, 0.167, 0.25) | 1.0915 | 1.3640 | 1.7755 | 4.5026 | 6.2275 |
| (0.036, 0.167, 0.5) | 1.0915 | 1.3640 | 1.7755 | 4.5036 | 6.2252 |
| (0.036, 0.167, −0.25) | 1.0915 | 1.3640 | 1.7755 | 4.5028 | 6.2283 |
| (0.036, −0.167, 0) | 1.0919 | 1.3646 | 1.7752 | 4.5018 | 6.2303 |
| (0.036, −0.167, 0.25) | 1.0919 | 1.3646 | 1.7752 | 4.5026 | 6.2288 |
| (0.036, −0.167, 0.5) | 1.0919 | 1.3645 | 1.7752 | 4.5036 | 6.2253 |
| (0.036, −0.167, −0.25) | 1.0919 | 1.3646 | 1.7752 | 4.5028 | 6.2269 |
| (0, 0.333, 0) | 1.0358 | 1.5025 | 1.7609 | 4.7422 | 5.7308 |
| (0, 0.333, 0.25) | 1.0358 | 1.5026 | 1.7609 | 4.7429 | 5.7310 |
| (0, 0.333, −0.25) | 1.0359 | 1.5026 | 1.7609 | 4.7429 | 5.7312 |
| (0, 0.333, 0.5) | 1.0359 | 1.5026 | 1.7608 | 4.7436 | 5.7314 |
| (0.036, 0.25, 0) | 1.0582 | 1.4212 | 1.7550 | 4.6257 | 6.0103 |
| (0.036, 0.25, 0.25) | 1.0582 | 1.4212 | 1.7550 | 4.6264 | 6.0099 |
| (0.036, 0.25, 0.5) | 1.0583 | 1.4212 | 1.7550 | 4.6273 | 6.0100 |
| (0.036, 0.25, −0.25) | 1.0583 | 1.4212 | 1.7550 | 4.6266 | 6.0104 |
| (0.036, −0.25, 0) | 1.0588 | 1.4218 | 1.7546 | 4.6257 | 6.0102 |
| (0.036, −0.25, 0.25) | 1.0588 | 1.4217 | 1.7546 | 4.6264 | 6.0104 |
| (0.036, −0.25, 0.5) | 1.0588 | 1.4217 | 1.7546 | 4.6273 | 6.0100 |
| (0.036, −0.25, −0.25) | 1.0588 | 1.4217 | 1.7546 | 4.6266 | 6.0098 |
| (0, 0.417, 0) | 1.0276 | 1.5498 | 1.7311 | 4.9225 | 5.4983 |
| (0, 0.417, 0.25) | 1.0274 | 1.5498 | 1.7311 | 4.9230 | 5.4986 |
| (0, 0.417, −0.25) | 1.0275 | 1.5498 | 1.7311 | 4.9230 | 5.4987 |
| (0, 0.417, 0.5) | 1.0275 | 1.5498 | 1.7310 | 4.9236 | 5.4991 |
| (0.036, 0.333, 0) | 1.0419 | 1.4773 | 1.7281 | 4.7854 | 5.7655 |
| (0.036, 0.333, 0.25) | 1.0418 | 1.4772 | 1.7281 | 4.7860 | 5.7657 |
| (0.036, 0.333, 0.5) | 1.0419 | 1.4772 | 1.7281 | 4.7868 | 5.7661 |
| (0.036, 0.333, −0.25) | 1.0419 | 1.4772 | 1.7281 | 4.7862 | 5.7659 |
| (0.036, −0.333, 0) | 1.0423 | 1.4778 | 1.7277 | 4.7854 | 5.7655 |
| (0.036, −0.333, 0.25) | 1.0423 | 1.4777 | 1.7277 | 4.7860 | 5.7658 |
| (0.036, −0.333, 0.5) | 1.0423 | 1.4777 | 1.7277 | 4.7868 | 5.7661 |
| (0.036, −0.333, −0.25) | 1.0423 | 1.4777 | 1.7277 | 4.7862 | 5.7657 |
| (0, 0.5, 0) | 1.0224 | 1.5707 | 1.7162 | 5.0381 | 5.3652 |
| (0, 0.5, 0.5) | 1.0223 | 1.5707 | 1.7161 | 5.0389 | 5.3663 |
| (0.036, 0.417, 0) | 1.0299 | 1.5238 | 1.7001 | 4.9627 | 5.5352 |
| (0.036, 0.417, 0.25) | 1.0298 | 1.5237 | 1.7001 | 4.9632 | 5.5355 |
| (0.036, 0.417, 0.5) | 1.0298 | 1.5238 | 1.7001 | 4.9638 | 5.5360 |
| (0.036, 0.417, −0.25) | 1.0298 | 1.5237 | 1.7001 | 4.9633 | 5.5357 |
| (0.036, −0.417, 0.5) | 1.0301 | 1.5241 | 1.6998 | 4.9638 | 5.5360 |
| (0.036, −0.417, −0.25) | 1.0300 | 1.5241 | 1.6998 | 4.9634 | 5.5356 |
| (0.036, −0.417, 0) | 1.0301 | 1.5242 | 1.6997 | 4.9628 | 5.5352 |
| (0.036, −0.417, 0.25) | 1.0301 | 1.5241 | 1.6997 | 4.9632 | 5.5356 |
| (0.071, 0, 0.5) | 1.1160 | 1.2350 | 1.6838 | 4.5423 | 6.4255 |
| (0.071, 0, 0) | 1.1160 | 1.2351 | 1.6837 | 4.5407 | 6.4487 |
| (0.071, 0.167, 0) | 1.0746 | 1.3004 | 1.6736 | 4.6399 | 6.3193 |
| (0.071, 0.167, 0.5) | 1.0746 | 1.3004 | 1.6735 | 4.6414 | 6.3143 |
| (0.071, −0.167, 0) | 1.0751 | 1.3015 | 1.6730 | 4.6399 | 6.3189 |
| (0.071, −0.167, 0.5) | 1.0752 | 1.3015 | 1.6729 | 4.6415 | 6.3144 |
| (0.071, 0.333, 0) | 1.0411 | 1.4084 | 1.6380 | 4.9096 | 5.8662 |
| (0.071, 0.333, 0.5) | 1.0412 | 1.4085 | 1.6379 | 4.9107 | 5.8667 |
| (0.071, −0.333, 0) | 1.0417 | 1.4094 | 1.6371 | 4.9096 | 5.8661 |
| (0.071, −0.333, 0.5) | 1.0417 | 1.4095 | 1.6371 | 4.9108 | 5.8667 |
| (0.071, 0.5, 0) | 1.0208 | 1.4728 | 1.6017 | 5.1857 | 5.5167 |
| (0.071, 0.5, 0.5) | 1.0208 | 1.4727 | 1.6016 | 5.1865 | 5.5177 |
| (0.143, 0.167, 0) | 0.9966 | 1.1348 | 1.3877 | 5.1162 | 6.6372 |
| (0.143, 0.167, 0.5) | 0.9966 | 1.1348 | 1.3877 | 5.1170 | 6.6334 |
| (0.143, −0.167, 0) | 0.9975 | 1.1363 | 1.3865 | 5.1162 | 6.6365 |
| (0.143, −0.167, 0.5) | 0.9975 | 1.1363 | 1.3865 | 5.1170 | 6.6335 |
| (0.143, 0, 0.5) | 0.9902 | 1.0953 | 1.3820 | 5.0340 | 6.7244 |
| (0.143, 0, 0) | 0.9902 | 1.0953 | 1.3819 | 5.0331 | 6.7370 |
| (0.143, 0.333, 0) | 1.0066 | 1.2152 | 1.3816 | 5.3454 | 6.2283 |
| (0.143, 0.333, 0.5) | 1.0066 | 1.2152 | 1.3816 | 5.3461 | 6.2285 |
| (0.143, −0.333, 0) | 1.0072 | 1.2168 | 1.3802 | 5.3455 | 6.2281 |
| (0.143, −0.333, 0.5) | 1.0073 | 1.2168 | 1.3802 | 5.3461 | 6.2284 |
| (0.143, 0.5, 0) | 0.9970 | 1.2661 | 1.3629 | 5.5766 | 5.9197 |
| (0.143, 0.5, 0.5) | 0.9971 | 1.2661 | 1.3629 | 5.5770 | 5.9202 |

BoltzTraP2 returned 1.8319 eV for the valence band's top and 4.3455 eV for the conduction band's bottom. Their difference is a gap of 2.514 eV, against 2.465 eV in the run that relaxed the cell, which had rVV10 and other settings. A semilocal gap is too narrow, and a hybrid functional widens it by mixing in exact exchange. In separate runs in our DFT code, the dielectric-dependent hybrid of r²SCAN made this state's gap 4.209 eV wider than r²SCAN did, so for transport the two sides were moved that much further apart. That matters only for carriers that heat excites across it, and leaves the masses as they are.

A series can swing between its points, so 24 further k-points beside the edges were calculated and kept out of the fit:

| k | V1 calculated | V1 fitted | C1 calculated | C1 fitted |
| --- | --- | --- | --- | --- |
| (−0.005, −0.007, 0.014) | 1.8311 | 1.8310 | 4.3468 | 4.3468 |
| (−0.004, 0.019, −0.079) | 1.8313 | 1.8312 | 4.3477 | 4.3476 |
| (0.014, −0.047, −0.048) | 1.8244 | 1.8245 | 4.3620 | 4.3619 |
| (0.025, 0.038, −0.204) | 1.8110 | 1.8109 | 4.3776 | 4.3775 |
| (−0.005, −0.007, −0.485) | 1.8311 | 1.8310 | 4.3489 | 4.3488 |
| (−0.004, 0.019, 0.421) | 1.8312 | 1.8312 | 4.3495 | 4.3495 |
| (0.014, −0.047, 0.452) | 1.8245 | 1.8244 | 4.3639 | 4.3639 |
| (0.025, 0.038, 0.296) | 1.8110 | 1.8109 | 4.3780 | 4.3779 |
| (−0.005, 0.159, 0.014) | 1.8135 | 1.8135 | 4.4454 | 4.4454 |
| (−0.004, 0.185, −0.079) | 1.8078 | 1.8078 | 4.4787 | 4.4787 |
| (0.014, 0.12, −0.048) | 1.8163 | 1.8163 | 4.4091 | 4.4089 |
| (0.025, 0.205, −0.204) | 1.7851 | 1.7851 | 4.5299 | 4.5305 |
| (−0.005, 0.159, −0.485) | 1.8136 | 1.8137 | 4.4474 | 4.4473 |
| (−0.004, 0.185, 0.421) | 1.8080 | 1.8080 | 4.4804 | 4.4805 |
| (0.014, 0.12, 0.452) | 1.8164 | 1.8164 | 4.4110 | 4.4108 |
| (0.025, 0.205, 0.296) | 1.7851 | 1.7851 | 4.5303 | 4.5308 |
| (−0.005, 0.326, 0.014) | 1.7628 | 1.7629 | 4.7280 | 4.7281 |
| (−0.004, 0.352, −0.079) | 1.7535 | 1.7534 | 4.7830 | 4.7829 |
| (0.014, 0.286, −0.048) | 1.7729 | 1.7729 | 4.6532 | 4.6533 |
| (0.025, 0.371, −0.204) | 1.7308 | 1.7306 | 4.8453 | 4.8467 |
| (0.066, −0.007, 0.014) | 1.7024 | 1.7024 | 4.5154 | 4.5153 |
| (0.068, 0.019, −0.079) | 1.6974 | 1.6973 | 4.5233 | 4.5235 |
| (0.085, −0.047, −0.048) | 1.6291 | 1.6288 | 4.6245 | 4.6253 |
| (0.097, 0.038, −0.204) | 1.5807 | 1.5803 | 4.6941 | 4.6950 |

Over all the bands, weighted by how near each level is to its edge, the root mean square miss is 0.1 meV. The series doesn't overshoot the calculated edges.

### Valleys and band edges

A valley is a minimum of a band's distance from the gap. Minima with a barrier of under 15 meV between them count as one valley, which is placed at a point of symmetry if it holds one, and its depth is that of its lowest point. These lie within 0.3 eV of their edge. Copies are those that symmetry makes, less any that are joined in that way, and more copies or bands hold more carriers at the same energy.

| Carriers | k | Depth (eV) | Copies | Bands |
| --- | --- | --- | --- | --- |
| holes | (0, 0, 0.5) | 0.000 | 1 | 1 |
| holes | (0, 0.5, 0) | 0.261 | 1 | 1 |
| electrons | (0, 0, 0) | 0.000 | 1 | 1 |

The highest valence band is 0.94 eV wide among the calculated points, and the lowest conduction band 4.19 eV.

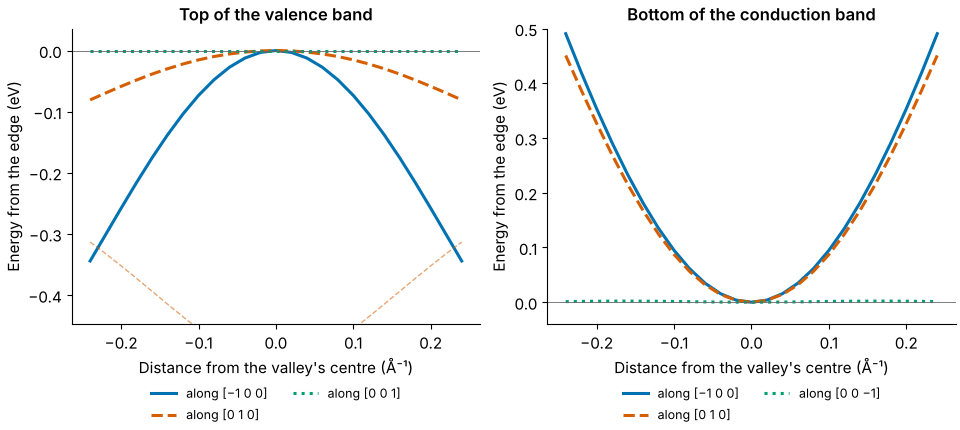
The interpolated bands of Mg5Zn4O2F14 (S87) near each edge, in r²SCAN, along the three principal axes of that side's conductivity. Thick lines are the band at the edge, and thin ones any of the next three that come into view. The two panels have their own scales.

The band at the holes' edge, in eV from that edge, through k = (0, 0, 0.5):

| Distance (Å⁻¹) | Along [−1 0 0] | Along [0 1 0] | Along [0 0 1] |
| --- | --- | --- | --- |
| −0.24 | −0.3441 | −0.0807 | 0.0000 |
| −0.22 | −0.3010 | −0.0695 | 0.0000 |
| −0.20 | −0.2579 | −0.0586 | 0.0000 |
| −0.18 | −0.2158 | −0.0482 | 0.0000 |
| −0.16 | −0.1755 | −0.0385 | 0.0000 |
| −0.14 | −0.1379 | −0.0298 | 0.0000 |
| −0.12 | −0.1037 | −0.0220 | 0.0000 |
| −0.10 | −0.0734 | −0.0153 | 0.0000 |
| −0.08 | −0.0478 | −0.0098 | 0.0000 |
| −0.06 | −0.0273 | −0.0056 | 0.0000 |
| −0.04 | −0.0123 | −0.0025 | 0.0000 |
| −0.02 | −0.0031 | −0.0006 | 0.0000 |
| 0.00 | 0.0000 | 0.0000 | 0.0000 |
| 0.02 | −0.0031 | −0.0006 | 0.0000 |
| 0.04 | −0.0123 | −0.0025 | 0.0000 |
| 0.06 | −0.0273 | −0.0056 | 0.0000 |
| 0.08 | −0.0478 | −0.0098 | 0.0000 |
| 0.10 | −0.0734 | −0.0153 | 0.0000 |
| 0.12 | −0.1037 | −0.0220 | 0.0000 |
| 0.14 | −0.1379 | −0.0298 | 0.0000 |
| 0.16 | −0.1755 | −0.0385 | 0.0000 |
| 0.18 | −0.2158 | −0.0482 | 0.0000 |
| 0.20 | −0.2579 | −0.0586 | 0.0000 |
| 0.22 | −0.3010 | −0.0695 | 0.0000 |
| 0.24 | −0.3441 | −0.0807 | 0.0000 |

Its rise is its mean move away from the gap at ±0.04 Å⁻¹, and a parabola has m/mₑ = 3.81 eV Å² × k² over that rise. These masses are the fitted series' at this one point, and the next section's average over all the warm carriers.

| Along | Rise (meV) | Mass (mₑ) |
| --- | --- | --- |
| [−1 0 0] | 12.30 | 0.50 |
| [0 1 0] | 2.50 | 2.4 |
| [0 0 1] | 0.00 | flat |

The band at the electrons' edge, in eV from that edge, through k = (0, 0, 0):

| Distance (Å⁻¹) | Along [−1 0 0] | Along [0 1 0] | Along [0 0 −1] |
| --- | --- | --- | --- |
| −0.24 | 0.4908 | 0.4510 | 0.0011 |
| −0.22 | 0.4202 | 0.3877 | 0.0015 |
| −0.20 | 0.3535 | 0.3267 | 0.0019 |
| −0.18 | 0.2911 | 0.2690 | 0.0021 |
| −0.16 | 0.2334 | 0.2156 | 0.0021 |
| −0.14 | 0.1812 | 0.1673 | 0.0020 |
| −0.12 | 0.1348 | 0.1243 | 0.0018 |
| −0.10 | 0.0948 | 0.0872 | 0.0014 |
| −0.08 | 0.0613 | 0.0563 | 0.0010 |
| −0.06 | 0.0348 | 0.0319 | 0.0006 |
| −0.04 | 0.0156 | 0.0143 | 0.0003 |
| −0.02 | 0.0039 | 0.0036 | 0.0001 |
| 0.00 | 0.0000 | 0.0000 | 0.0000 |
| 0.02 | 0.0039 | 0.0036 | 0.0001 |
| 0.04 | 0.0156 | 0.0143 | 0.0003 |
| 0.06 | 0.0348 | 0.0319 | 0.0006 |
| 0.08 | 0.0613 | 0.0563 | 0.0010 |
| 0.10 | 0.0948 | 0.0872 | 0.0014 |
| 0.12 | 0.1348 | 0.1243 | 0.0018 |
| 0.14 | 0.1812 | 0.1673 | 0.0020 |
| 0.16 | 0.2334 | 0.2156 | 0.0021 |
| 0.18 | 0.2911 | 0.2690 | 0.0021 |
| 0.20 | 0.3535 | 0.3267 | 0.0019 |
| 0.22 | 0.4202 | 0.3877 | 0.0015 |
| 0.24 | 0.4908 | 0.4510 | 0.0011 |

Its rises and masses are found in the same way.

| Along | Rise (meV) | Mass (mₑ) |
| --- | --- | --- |
| [−1 0 0] | 15.60 | 0.39 |
| [0 1 0] | 14.30 | 0.43 |
| [0 0 −1] | 0.30 | 20 |

### Effective masses

The mass that counts for conduction averages over every valley and band that the carriers occupy. With one time τ between collisions, σ = ne²τ/m, so the calculated σ/τ and n give the tensor 1/m without any knowledge of τ.

For holes at 300 K, BoltzTraP2 returned these densities and conductivities, with σ/τ in 10¹⁶ S/(m s):

| Fermi level into the band (eV) | Holes per cm³ | xx | xy | xz | yy | yz | zz |
| --- | --- | --- | --- | --- | --- | --- | --- |
| −0.220 | 1.31×10¹⁶ | 0.0683 | −0.0001 | 0.0000 | 0.0127 | 0.0000 | 0.0000 |
| −0.200 | 2.85×10¹⁶ | 0.1480 | −0.0002 | 0.0000 | 0.0276 | 0.0000 | 0.0000 |
| −0.180 | 6.17×10¹⁶ | 0.3206 | −0.0004 | 0.0000 | 0.0597 | 0.0000 | 0.0000 |
| −0.160 | 1.34×10¹⁷ | 0.6946 | −0.0009 | 0.0001 | 0.1294 | 0.0000 | 0.0000 |
| −0.140 | 2.89×10¹⁷ | 1.5038 | −0.0019 | 0.0002 | 0.2800 | 0.0000 | 0.0000 |
| −0.120 | 6.26×10¹⁷ | 3.2512 | −0.0040 | 0.0005 | 0.6053 | −0.0001 | 0.0000 |
| −0.100 | 1.35×10¹⁸ | 7.0077 | −0.0087 | 0.0010 | 1.3041 | −0.0002 | 0.0000 |
| −0.080 | 2.89×10¹⁸ | 15.0080 | −0.0188 | 0.0022 | 2.7904 | −0.0004 | 0.0000 |
| −0.060 | 6.12×10¹⁸ | 31.7176 | −0.0399 | 0.0047 | 5.8857 | −0.0008 | 0.0001 |
| −0.040 | 1.26×10¹⁹ | 65.2940 | −0.0833 | 0.0096 | 12.0670 | −0.0017 | 0.0002 |
| −0.020 | 2.49×10¹⁹ | 128.1850 | −0.1676 | 0.0189 | 23.4936 | −0.0032 | 0.0003 |
| 0.000 | 4.57×10¹⁹ | 233.6730 | −0.3169 | 0.0345 | 42.1401 | −0.0058 | 0.0007 |
| +0.020 | 7.68×10¹⁹ | 387.3990 | −0.5426 | 0.0572 | 67.8345 | −0.0094 | 0.0013 |

Between those rows, the 1.0×10¹⁷ holes per cm³ of a net doping of 10¹⁷ have this σ/τ, in the same unit:

```
    0.5195    -0.0006     0.0001
   -0.0006     0.0968     0.0000
    0.0001     0.0000     0.0000
```

Dividing by ne²/mₑ = 0.2818, also in that unit, gives 1/m in 1/mₑ:

```
    1.844    -0.002     0.000
   -0.002     0.343     0.000
    0.000     0.000     0.000
```

Its principal masses are 0.54 along [1 0 0], 2.9 along [0 1 0] and over 30 along [0 0 1]. The conductivity mass of grains side by side is their harmonic mean, 1.37 mₑ. The Fermi level lies 0.168 eV from the edge, inside the gap, where one parabolic band of free electrons would hold 3.85×10¹⁶ per cm³. The density-of-states mass is therefore (1.00×10¹⁷/3.85×10¹⁶)^(2/3) = 1.89 mₑ.

With four different tenths of the k-points left out of the fit, though never the two at the edges, the conductivity mass is 1.372, 1.371, 1.372 and 1.373. Its largest change, 9.8×10⁻⁴ mₑ, is taken as the error from the sampling.

For electrons at 300 K, BoltzTraP2 returned these densities and conductivities, with σ/τ in 10¹⁶ S/(m s):

| Fermi level into the band (eV) | Electrons per cm³ | xx | xy | xz | yy | yz | zz |
| --- | --- | --- | --- | --- | --- | --- | --- |
| −0.190 | 1.43×10¹⁶ | 0.1005 | 0.0000 | 0.0000 | 0.0921 | 0.0000 | 0.0000 |
| −0.170 | 3.11×10¹⁶ | 0.2178 | 0.0000 | 0.0000 | 0.1996 | 0.0000 | 0.0001 |
| −0.150 | 6.73×10¹⁶ | 0.4717 | −0.0001 | 0.0001 | 0.4323 | −0.0001 | 0.0002 |
| −0.130 | 1.46×10¹⁷ | 1.0207 | −0.0001 | 0.0002 | 0.9355 | −0.0001 | 0.0004 |
| −0.110 | 3.15×10¹⁷ | 2.2045 | −0.0003 | 0.0003 | 2.0204 | −0.0003 | 0.0009 |
| −0.090 | 6.77×10¹⁷ | 4.7410 | −0.0007 | 0.0007 | 4.3452 | −0.0006 | 0.0018 |
| −0.070 | 1.44×10¹⁸ | 10.1064 | −0.0015 | 0.0015 | 9.2625 | −0.0013 | 0.0038 |
| −0.050 | 3.02×10¹⁸ | 21.1586 | −0.0031 | 0.0031 | 19.3920 | −0.0026 | 0.0078 |
| −0.030 | 6.12×10¹⁸ | 42.7978 | −0.0064 | 0.0063 | 39.2252 | −0.0053 | 0.0147 |
| −0.010 | 1.17×10¹⁹ | 81.6238 | −0.0125 | 0.0121 | 74.8138 | −0.0102 | 0.0250 |
| +0.010 | 2.06×10¹⁹ | 143.0470 | −0.0226 | 0.0212 | 131.1280 | −0.0178 | 0.0368 |
| +0.030 | 3.28×10¹⁹ | 227.1860 | −0.0375 | 0.0337 | 208.3030 | −0.0283 | 0.0469 |
| +0.050 | 4.77×10¹⁹ | 328.6110 | −0.0563 | 0.0489 | 301.4100 | −0.0410 | 0.0534 |
| +0.070 | 6.43×10¹⁹ | 440.3480 | −0.0772 | 0.0657 | 404.1090 | −0.0549 | 0.0567 |
| +0.090 | 8.20×10¹⁹ | 557.0620 | −0.1012 | 0.0833 | 511.5210 | −0.0696 | 0.0579 |

Between those rows, the 1.0×10¹⁷ electrons per cm³ of a net doping of 10¹⁷ have this σ/τ, in the same unit:

```
    0.7005    -0.0001     0.0001
   -0.0001     0.6420    -0.0001
    0.0001    -0.0001     0.0003
```

Dividing by ne²/mₑ = 0.2818, also in that unit, gives 1/m in 1/mₑ:

```
    2.486     0.000     0.000
    0.000     2.278     0.000
    0.000     0.000     0.001
```

Its principal masses are 0.40 along [1 0 0], 0.44 along [0 1 0] and over 30 along [0 0 1]. The conductivity mass of grains side by side is their harmonic mean, 0.630 mₑ. The Fermi level lies 0.140 eV from the edge, inside the gap, where one parabolic band of free electrons would hold 1.12×10¹⁷ per cm³. The density-of-states mass is therefore (1.00×10¹⁷/1.12×10¹⁷)^(2/3) = 0.925 mₑ.

With four different tenths of the k-points left out of the fit, though never the two at the edges, the conductivity mass is 0.6304, 0.6286, 0.6290 and 0.6298. Its largest change, 9.8×10⁻⁴ mₑ, is taken as the error from the sampling. BoltzTraP2's four fits and sums, for both carriers, took 9 s on 4 CPUs (AMD EPYC).

Hotter carriers reach further from the edge, where a band is no longer a parabola and other valleys begin:

| Carriers | T (K) | Lightest | Middle | Heaviest | Conductivity mass | Density-of-states mass |
| --- | --- | --- | --- | --- | --- | --- |
| holes | 300 | 0.542 | 2.91 | over 30 | 1.37 | 1.89 |
| holes | 600 | 0.590 | 4.08 | over 30 | 1.55 | 1.55 |
| holes | 900 | 0.643 | 5.29 | over 30 | 1.72 | 1.37 |
| electrons | 300 | 0.402 | 0.439 | over 30 | 0.630 | 0.925 |
| electrons | 600 | 0.413 | 0.451 | over 30 | 0.646 | 0.751 |
| electrons | 900 | 0.425 | 0.464 | over 30 | 0.665 | 0.665 |

### The undoped crystal

A band holds carriers as N = 2(m kT/2πħ²)^(3/2) levels at its edge would, with m the density-of-states mass above. Heat then excites nᵢ = √(N_c N_v) exp(−E_g/2kT) of each kind. The gap is 2.514 + 4.209 = 6.723 eV, with the correction from the dielectric-dependent hybrid of r²SCAN, and is kept at its value for atoms at rest. Hybrids differ in how much exact exchange they mix in, and so in the gap. In the calculation of this polymorph's optics, HSE06 widens it by 3.879 − 2.464 = 1.415 eV. That would multiply nᵢ at 300 K by exp((4.209 − 1.415) eV/2kT), which is about 2.9×10²³, and shows how uncertain nᵢ is.

| T (K) | N_c (per cm³) | N_v (per cm³) | E_g/2kT | nᵢ (per cm³) | Fermi level above the valence top (eV) |
| --- | --- | --- | --- | --- | --- |
| 300 | 2.23×10¹⁹ | 6.52×10¹⁹ | 130.02 | 1.30×10⁻³⁷ | 3.375 |
| 600 | 4.62×10¹⁹ | 1.36×10²⁰ | 65.01 | 4.63×10⁻⁹ | 3.389 |
| 900 | 7.07×10¹⁹ | 2.09×10²⁰ | 43.34 | 18.3 | 3.403 |

### The Hall effect

With one kind of carrier alone, a Hall measurement gives n/r in place of the carriers' density n. With one time between collisions, the factor r is 1 for a single parabolic band, and departs from it where bands are warped or where light and heavy carriers conduct together. The sums were taken on a mesh of 165×55×25. For each carrier, S is the sum of v²(−∂f/∂E) along an axis, in 1/mₑ, and A is that of the slopes times the band's curvature in the plane of two axes, in 1/mₑ². For a field along axis 3, r₃ = A₁₂/(S₁S₂), and likewise for the others. None is given where the carriers would have to move along an axis with a mass over 3, since they would hop. A time that changes with energy would raise r. The fit and these sums took 4 s on 16 CPUs (AMD EPYC).

For holes, axes 1, 2 and 3 lie along [−1 0 0], [0 1 0] and [0 0 1].

| T (K) | Per cm³ | S₁ | S₂ | S₃ | A₂₃ | A₁₃ | A₁₂ | r₃ |
| --- | --- | --- | --- | --- | --- | --- | --- | --- |
| 300 | 10¹⁷ | 1.844 | 0.3433 | 4.496×10⁻⁶ | −3.601×10⁻⁶ | 6.543×10⁻⁶ | 0.6426 | 1.01 |
| 300 | 10¹⁹ | 1.838 | 0.3400 | 4.604×10⁻⁶ | −3.909×10⁻⁶ | 6.699×10⁻⁶ | 0.6348 | 1.02 |
| 300 | 10²⁰ | 1.774 | 0.3024 | 6.438×10⁻⁶ | −8.213×10⁻⁶ | 9.235×10⁻⁶ | 0.5499 | 1.03 |
| 600 | 10¹⁷ | 1.694 | 0.2449 | 8.207×10⁻⁶ | −8.722×10⁻⁶ | 1.020×10⁻⁵ | 0.4426 | 1.07 |
| 600 | 10¹⁹ | 1.689 | 0.2414 | 8.337×10⁻⁶ | −8.899×10⁻⁶ | 1.033×10⁻⁵ | 0.4357 | 1.07 |
| 600 | 10²⁰ | 1.640 | 0.2084 | 9.518×10⁻⁶ | −1.023×10⁻⁵ | 1.137×10⁻⁵ | 0.3699 | 1.08 |
| 900 | 10¹⁷ | 1.556 | 0.1890 | 9.134×10⁻⁶ | −7.239×10⁻⁶ | 1.015×10⁻⁵ | 0.3253 | 1.11 |
| 900 | 10¹⁹ | 1.551 | 0.1868 | 9.187×10⁻⁶ | −7.229×10⁻⁶ | 1.017×10⁻⁵ | 0.3206 | 1.11 |
| 900 | 10²⁰ | 1.506 | 0.1665 | 9.571×10⁻⁶ | −6.854×10⁻⁶ | 1.023×10⁻⁵ | 0.2790 | 1.11 |

For electrons, axes 1, 2 and 3 lie along [−1 0 0], [0 1 0] and [0 0 −1].

| T (K) | Per cm³ | S₁ | S₂ | S₃ | A₂₃ | A₁₃ | A₁₂ | r₃ |
| --- | --- | --- | --- | --- | --- | --- | --- | --- |
| 300 | 10¹⁷ | 2.486 | 2.279 | 9.712×10⁻⁴ | 0.002261 | 0.002468 | 5.666 | 1.00 |
| 300 | 10¹⁹ | 2.479 | 2.272 | 7.845×10⁻⁴ | 0.001818 | 0.001992 | 5.633 | 1.00 |
| 300 | 10²⁰ | 2.392 | 2.198 | 2.067×10⁻⁴ | 4.521×10⁻⁴ | 4.927×10⁻⁴ | 5.259 | 1.00 |
| 600 | 10¹⁷ | 2.420 | 2.220 | 4.704×10⁻⁴ | 0.001066 | 0.001173 | 5.381 | 1.00 |
| 600 | 10¹⁹ | 2.413 | 2.214 | 4.220×10⁻⁴ | 9.505×10⁻⁴ | 0.001047 | 5.350 | 1.00 |
| 600 | 10²⁰ | 2.338 | 2.144 | 1.900×10⁻⁴ | 3.817×10⁻⁴ | 4.236×10⁻⁴ | 5.022 | 1.00 |
| 900 | 10¹⁷ | 2.355 | 2.157 | 3.135×10⁻⁴ | 6.155×10⁻⁴ | 7.474×10⁻⁴ | 5.097 | 1.00 |
| 900 | 10¹⁹ | 2.348 | 2.151 | 2.928×10⁻⁴ | 5.602×10⁻⁴ | 6.920×10⁻⁴ | 5.068 | 1.00 |
| 900 | 10²⁰ | 2.280 | 2.084 | 1.771×10⁻⁴ | 1.992×10⁻⁴ | 3.701×10⁻⁴ | 4.770 | 1.00 |

### Limits

A mass's error bar is its largest change when a tenth of the k-points is left out of the fit. That covers the sampling alone, and not the functional or the model. Along [0 0 1] the holes' mass is over 3, so their motion that way would be by hopping, and band transport's values along it aren't to be believed. Along [0 0 1] the electrons' mass is over 3, so their motion that way would be by hopping, and band transport's values along it aren't to be believed. No Boltzmann mobility is given. It would need the static permittivity and the elastic constants of this cell from DFT. Whether the crystal can be doped is a question for its defects.

## Thermoelectric transport in Mg5Zn4O2F14 (S87)

The bands are VASP's, in r²SCAN, with a Hubbard U where the polymorph has one.

The values are those of state S87, which stands for the polymorph. The bands, and any rates of scattering, are those of the calculation of the carriers.

### From the bands alone

The Seebeck coefficient S is the mean entropy that a carrier takes with it, over its charge. It depends on how the time between collisions changes with energy, and not on its size, so with few carriers, all of one kind, the bands nearly settle it. Rigid bands are filled to each doping. Two simple models show how much it hangs on the scattering: one time for all carriers, and a rate in proportion to the density of states, as sound waves give. σ/τ is the conductivity for each second of that one time. A mean S is tr(σS)/tr σ, in which each direction counts by its conductivity, so off-diagonal terms can put it outside the three entries shown. The second model's rate can turn the sign of S, which is that model's doing and no prediction. Where heat excites about as many carriers as the doping gives, electrons and holes cancel in S, which then hangs on the gap and on the ratio of their times.

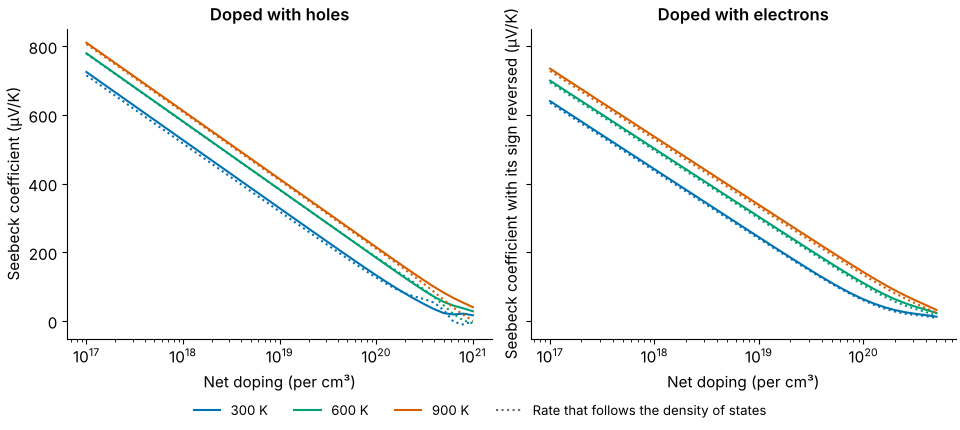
The Seebeck coefficient of Mg5Zn4O2F14 (S87) from its bands alone, for grains side by side. Solid lines give every carrier the same time between collisions, and dotted ones a rate of scattering in proportion to the density of states.

With holes, BoltzTraP2's sums give the following, with S in μV/K:

| T (K) | Net doping per cm³ | Fermi level into the band (eV) | S xx | S yy | S zz | Mean S | Mean S in the second model | σ/τ (S/(m s)) |
| --- | --- | --- | --- | --- | --- | --- | --- | --- |
| 300 | 10¹⁷ | −0.168 | +728 | +710 | +831 | +726 | +716 | 2.05×10¹⁵ |
| 300 | 3×10¹⁷ | −0.139 | +634 | +615 | +736 | +631 | +621 | 6.16×10¹⁵ |
| 300 | 10¹⁸ | −0.108 | +530 | +511 | +632 | +527 | +517 | 2.05×10¹⁶ |
| 300 | 3×10¹⁸ | −0.079 | +435 | +416 | +538 | +432 | +423 | 6.15×10¹⁶ |
| 300 | 10¹⁹ | −0.047 | +332 | +312 | +437 | +329 | +319 | 2.04×10¹⁷ |
| 300 | 3×10¹⁹ | −0.014 | +238 | +216 | +348 | +234 | +225 | 6.08×10¹⁷ |
| 300 | 10²⁰ | +0.032 | +138 | +107 | +251 | +133 | +127 | 1.95×10¹⁸ |
| 300 | 3×10²⁰ | +0.108 | +59 | −12 | +67 | +52 | +66 | 5.05×10¹⁸ |
| 300 | 10²¹ | +0.354 | +11 | +53 | +18 | +17 | −1 | 1.15×10¹⁹ |
| 600 | 10¹⁷ | −0.373 | +785 | +744 | +841 | +780 | +779 | 1.82×10¹⁵ |
| 600 | 3×10¹⁷ | −0.316 | +690 | +650 | +746 | +685 | +684 | 5.46×10¹⁵ |
| 600 | 10¹⁸ | −0.254 | +587 | +546 | +642 | +581 | +580 | 1.82×10¹⁶ |
| 600 | 3×10¹⁸ | −0.197 | +492 | +451 | +547 | +487 | +486 | 5.46×10¹⁶ |
| 600 | 10¹⁹ | −0.133 | +388 | +347 | +443 | +383 | +382 | 1.81×10¹⁷ |
| 600 | 3×10¹⁹ | −0.073 | +293 | +251 | +345 | +288 | +288 | 5.39×10¹⁷ |
| 600 | 10²⁰ | +0.003 | +190 | +143 | +229 | +184 | +186 | 1.74×10¹⁸ |
| 600 | 3×10²⁰ | +0.103 | +96 | +52 | +102 | +92 | +96 | 4.66×10¹⁸ |
| 600 | 10²¹ | +0.346 | +21 | +77 | +26 | +29 | −6 | 1.10×10¹⁹ |
| 900 | 10¹⁷ | −0.593 | +814 | +785 | +844 | +811 | +807 | 1.64×10¹⁵ |
| 900 | 3×10¹⁷ | −0.508 | +719 | +690 | +750 | +716 | +712 | 4.92×10¹⁵ |
| 900 | 10¹⁸ | −0.414 | +615 | +587 | +646 | +612 | +608 | 1.64×10¹⁶ |
| 900 | 3×10¹⁸ | −0.329 | +521 | +492 | +551 | +518 | +514 | 4.91×10¹⁶ |
| 900 | 10¹⁹ | −0.234 | +417 | +388 | +446 | +414 | +410 | 1.63×10¹⁷ |
| 900 | 3×10¹⁹ | −0.145 | +322 | +294 | +350 | +319 | +315 | 4.86×10¹⁷ |
| 900 | 10²⁰ | −0.039 | +218 | +193 | +240 | +215 | +211 | 1.57×10¹⁸ |
| 900 | 3×10²⁰ | +0.087 | +122 | +122 | +132 | +122 | +112 | 4.30×10¹⁸ |
| 900 | 10²¹ | +0.331 | +34 | +86 | +83 | +41 | +1 | 1.03×10¹⁹ |

With four different tenths of the k-points left out of the fit, the mean S at 300 K and 10¹⁹ holes per cm³ is +328.8, +328.7, +328.8 and +328.8.

With electrons, BoltzTraP2's sums give the following, with S in μV/K:

| T (K) | Net doping per cm³ | Fermi level into the band (eV) | S xx | S yy | S zz | Mean S | Mean S in the second model | σ/τ (S/(m s)) |
| --- | --- | --- | --- | --- | --- | --- | --- | --- |
| 300 | 10¹⁷ | −0.140 | −641 | −641 | −553 | −641 | −635 | 4.48×10¹⁵ |
| 300 | 3×10¹⁷ | −0.111 | −546 | −546 | −459 | −546 | −541 | 1.34×10¹⁶ |
| 300 | 10¹⁸ | −0.080 | −442 | −442 | −355 | −442 | −437 | 4.47×10¹⁶ |
| 300 | 3×10¹⁸ | −0.050 | −348 | −348 | −260 | −348 | −343 | 1.34×10¹⁷ |
| 300 | 10¹⁹ | −0.015 | −244 | −244 | −157 | −244 | −240 | 4.46×10¹⁷ |
| 300 | 3×10¹⁹ | +0.026 | −151 | −152 | −67 | −152 | −148 | 1.33×10¹⁸ |
| 300 | 10²⁰ | +0.110 | −64 | −64 | −4 | −64 | −60 | 4.31×10¹⁸ |
| 300 | 3×10²⁰ | +0.312 | −22 | −22 | −14 | −22 | −18 | 1.16×10¹⁹ |
| 600 | 10¹⁷ | −0.317 | −700 | −700 | −615 | −700 | −695 | 4.36×10¹⁵ |
| 600 | 3×10¹⁷ | −0.260 | −606 | −606 | −520 | −606 | −600 | 1.31×10¹⁶ |
| 600 | 10¹⁸ | −0.198 | −502 | −502 | −417 | −502 | −497 | 4.36×10¹⁶ |
| 600 | 3×10¹⁸ | −0.140 | −407 | −407 | −322 | −407 | −402 | 1.31×10¹⁷ |
| 600 | 10¹⁹ | −0.074 | −304 | −304 | −219 | −304 | −298 | 4.35×10¹⁷ |
| 600 | 3×10¹⁹ | −0.005 | −210 | −210 | −126 | −210 | −204 | 1.30×10¹⁸ |
| 600 | 10²⁰ | +0.102 | −111 | −111 | −44 | −111 | −105 | 4.21×10¹⁸ |
| 600 | 3×10²⁰ | +0.310 | −45 | −43 | −86 | −44 | −37 | 1.15×10¹⁹ |
| 900 | 10¹⁷ | −0.509 | −736 | −735 | −664 | −735 | −728 | 4.24×10¹⁵ |
| 900 | 3×10¹⁷ | −0.424 | −641 | −640 | −569 | −641 | −634 | 1.27×10¹⁶ |
| 900 | 10¹⁸ | −0.330 | −537 | −536 | −466 | −537 | −530 | 4.24×10¹⁶ |
| 900 | 3×10¹⁸ | −0.243 | −443 | −442 | −371 | −442 | −435 | 1.27×10¹⁷ |
| 900 | 10¹⁹ | −0.146 | −339 | −338 | −269 | −338 | −331 | 4.23×10¹⁷ |
| 900 | 3×10¹⁹ | −0.050 | −245 | −243 | −180 | −244 | −237 | 1.26×10¹⁸ |
| 900 | 10²⁰ | +0.085 | −144 | −142 | −106 | −143 | −135 | 4.10×10¹⁸ |
| 900 | 3×10²⁰ | +0.306 | −66 | −60 | −164 | −63 | −54 | 1.13×10¹⁹ |

With four different tenths of the k-points left out of the fit, the mean S at 300 K and 10¹⁹ electrons per cm³ is −244.5, −244.2, −244.2 and −244.4.

### Limits

The error bar on a Seebeck coefficient from the bands alone is its largest change when a tenth of the k-points is left out of the fit. That covers the sampling alone, and not the functional or the model. Along [0 0 1] the holes' mass is over 3, so their motion that way would be by hopping, and band transport's values along it aren't to be believed. Along [0 0 1] the electrons' mass is over 3, so their motion that way would be by hopping, and band transport's values along it aren't to be believed. No power factor is given. It would need the static permittivity and the elastic constants of this cell from DFT. The bands are taken as rigid, and as they are at 0 K. Whether the crystal can be doped so far, or survives these temperatures, isn't decided here.
